# Simulated properties of MnAsTe4F, polymorph S4

The nominal charges in MnAsTe4F are Mn +4, As +5, Te -2 and F -1. A structure search gave the polymorphs and their orderings their names. “The learned potential” is the interatomic potential of that search. Our DFT code, like VASP, is a plane-wave DFT code. r²SCAN+EpsX is a hybrid whose share of exact exchange is set by the crystal's calculated ε∞. These logs supplement a report on the compound, whose other calculations supply the inputs that aren't derived here.

S3, an ordered state of polymorph S4, as relaxed in r²SCAN+rVV10 with no U, in fractional coordinates:
P1; a 4.154, b 9.184, c 9.739, α 88.0, β 89.2, γ 89.5
Mn 0.505 0.659 0.619
Mn 0.004 0.942 0.649
Te 0.453 0.352 0.540
Te 0.020 0.971 0.348
Te 0.025 0.362 0.131
Te 0.523 0.599 0.904
Te 0.001 0.820 0.948
Te 0.510 0.069 0.972
Te 0.977 0.237 0.732
Te 0.477 0.715 0.319
As 0.013 0.509 0.353
As 0.482 0.163 0.228
F 0.003 0.710 0.613
F 0.504 0.894 0.647
Mn has 6 Te/F at 2.12–3.09 Å; As has 4 or 5 Te at 2.59–3.05 Å; Te–Te contacts of 2.88–3.15 Å.
By those neighbours, the Mn polyhedra share corners and edges with one another and form chains; the As polyhedra share corners and edges with one another and form chains. All the bonds between cations and anions together form sheets.

A calculation below may use another cell or other axes, or relax the structure again.

## Magnetism of MnAsTe4F, polymorph S4

These runs look for the magnetic ground state. They fix a Hubbard U, try several fillings of the open shells, and go on to compare spin orders where there are any to compare.

Starting structure, polymorph S4 (state S3), as r²SCAN+rVV10 relaxed it
atoms  volume (Å³ an atom)
14     26.518

Our DFT code, linear response in r²SCAN+U, polymorph S4, in a first state, with U in = Mn 4.0 eV, cell repeated 2×1×1
Crystal: 28 atoms, lattice volume = 742.505 Å³
Mn (atom 2 and its equivalents): n₀ = 5.1884, χ₀ = -0.0515 eV⁻¹, χ = -0.0450 eV⁻¹, U = 2.780 eV
Mn (atom 3 and its equivalents): n₀ = 5.1749, χ₀ = -0.0479 eV⁻¹, χ = -0.0423 eV⁻¹, U = 2.723 eV

Our DFT code, linear response in r²SCAN+U, polymorph S4, in the lowest state of the search below, with U in = Mn 2.75 eV, cell repeated 2×1×1
Crystal: 28 atoms, lattice volume = 742.505 Å³
Mn (atom 2 and its equivalents): n₀ = 5.2124, χ₀ = -0.0628 eV⁻¹, χ = -0.0528 eV⁻¹, U = 3.011 eV
Mn (atom 3 and its equivalents): n₀ = 5.1975, χ₀ = -0.0586 eV⁻¹, χ = -0.0500 eV⁻¹, U = 2.954 eV

U by element, polymorph S4. The U used comes from the state before the last search, as the mean over that element's sites, and the last column is how far it moves when recalculated in that search's lowest state
element  U used (eV)  from             change (eV)
Mn       2.75         linear response  0.23

Occupation-matrix control in r²SCAN+U, polymorph S4, Mn with 3 electrons: 12 of 12 starts converged, and the lowest 10 end within 1 meV an ion of each other
above lowest (eV an ion)  gap (eV)  moments (μB)
0.0000                    0.29      Mn +4.20,+4.21

Our DFT code, U-ramping in r²SCAN+U, polymorph S4 (some columns)
ramp step   1: up U = 0.0000 eV  F+E_penalty+E_count = -75118.26095854 eV  (n_scf = 29, accepted)
ramp step   2: up U = 0.2500 eV  F+E_penalty+E_count = -75118.18600831 eV  (n_scf = 10, accepted)
ramp step   3: up U = 0.5000 eV  F+E_penalty+E_count = -75118.11299705 eV  (n_scf = 10, accepted)
ramp step   4: up U = 1.0000 eV  F+E_penalty+E_count = -75117.97249253 eV  (n_scf = 11, accepted)
ramp step   5: up U = 1.5000 eV  F+E_penalty+E_count = -75117.83890800 eV  (n_scf = 11, accepted)
ramp step   6: up U = 2.2500 eV  F+E_penalty+E_count = -75117.65051216 eV  (n_scf = 12, accepted)
ramp step   7: up U = 2.7500 eV  F+E_penalty+E_count = -75117.53232331 eV  (n_scf = 11, accepted)

The routes to the ground state at that U, polymorph S4. Each is named for its start, which the run is free to leave. The fillings tried have the nominal charge's count of electrons, or one within an electron of it. Where none of them beat the state that the search began with, an element's lowest filling is that state's
route                          E (eV)        gap (eV)  moments (μB)
lowest of all                  -75117.53976  0.347     Mn +4.20,-4.20
each element's lowest filling  -75117.53232  0.286     Mn +4.20,+4.21
Our code's search              -75117.53976  0.347     Mn +4.20,-4.20
U-ramping                      -75117.53232  0.286     Mn +4.20,+4.21

The state that goes on, after relaxation of the cell and atoms in r²SCAN+U+D4, polymorph S4
state      atoms  volume (Å³ an atom)  space group  E (eV)        gap (eV)  moments (μB)
filling 1  14     27.082               P1           -75119.42575  0.489     Mn +4.22,+4.22

The primitive cell to which the supercells and wavevectors below refer, and its spins, polymorph S4
a =   4.1675   0.0086   0.0256  (Å; length 4.168)
b =   0.0972   9.2573  -0.0516  (Å; length 9.258)
c =   0.1377   0.3537   9.8265  (Å; length 9.834)
element  fractional position   moment (μB)
Mn       0.5064 0.6616 0.6208  +4.22
Mn       0.0052 0.9453 0.6485  +4.22

Collinear spin orders in r²SCAN+U, polymorph S4: the lowest 14 of 34, each against parallel spins in its own supercell (rows of the matrix on the primitive cell)
supercell    spins     above parallel (meV a primitive cell)  gap (eV)
101/010/002  uddu      -12.220                                0.46
200/010/001  uddu      -12.108                                0.48
110/020/001  uddu      -12.103                                0.54
110/020/001  uudd      -12.039                                0.54
101/011/002  uudd      -12.031                                0.54
101/011/002  uddu      -11.599                                0.54
101/010/002  uudd      -11.450                                0.45
200/010/001  uudd      -11.381                                0.48
101/012/003  uuuddu    -8.962                                 0.57
102/012/003  uuduud    -8.861                                 0.54
101/012/003  uuuudd    -8.761                                 0.57
201/010/002  ududdudu  -8.485                                 0.57
102/012/003  uuuudd    -8.365                                 0.54
101/012/003  uuduud    -8.328                                 0.57

The order that is called the lowest from here on, polymorph S4
uddu in 101/010/002
By total energy a primitive cell, a run in another supercell lies below it, because the two supercells' parallel starts differ by more than its lead over that run. That can come from their k-meshes, or from a parallel start trapped in a higher state, which would flatter its supercell's orders, so this order may not be the lowest.

Heisenberg fit, E = −Σ J s·s′ over pairs of unit spins within 10.5 Å, polymorph S4: 34 orders, rms energy 8.237 meV, rms miss of an order that is left out 0.297 meV
pair   distance (Å)  pairs a cell  J (meV)         error (meV)
Mn–Mn  3.35–3.35     1             -0.472          0.070
Mn–Mn  3.39–3.39     1             -0.312          0.070
Mn–Mn  4.17–4.17     2             -2.345          0.037
Mn–Mn  6.76–6.76     1             -0.053          0.070
Mn–Mn  6.82–6.82     1             -0.033          0.070
Mn–Mn  6.92–6.92     1             -0.444          0.065
Mn–Mn  6.97–6.97     1             -0.707          0.065
Mn–Mn  8.34–8.34     2             -0.044          0.028
Mn–Mn  9.05–9.05     1             not determined
Mn–Mn  9.17–9.17     1             not determined
Mn–Mn  9.26–9.26     2             -0.052          0.029
Mn–Mn  9.83–9.83     2             -0.053          0.026
Mn–Mn  10.02–10.02   1             not determined
Mn–Mn  10.09–10.11   3             -0.042          0.024
Mn–Mn  10.20–10.20   2             -0.018          0.027

Our DFT code, HSE06, polymorph S4, the lowest order, run in supercell 101/010/002
Crystal: 28 atoms, lattice volume = 758.283 Å³
Magnetization: 0.0000 μB (202.0000 up, 202.0000 down)
Absolute magnetization: 19.7045 μB (∫|ρ↑−ρ↓|, with the PAW one-centre terms)
E sigma→0 (E₀):  -150009.571745 eV

Our DFT code, HSE06, polymorph S4, a rival (uudd in 101/010/002), run in supercell 101/010/002
Crystal: 28 atoms, lattice volume = 758.283 Å³
Magnetization: 0.0000 μB (202.0000 up, 202.0000 down)
Absolute magnetization: 19.7263 μB (∫|ρ↑−ρ↓|, with the PAW one-centre terms)
E sigma→0 (E₀):  -150009.570130 eV

Classical Monte Carlo on the fitted couplings, without anisotropy, polymorph S4. Those that aren't determined keep the damped fit's own values. The order parameter m is the root of the spins' share in their strongest wavevector, and the other columns are the largest cell's. χ is from the net moment's mean square with nothing subtracted, so in a cell with a net moment it grows with the cell
T (K)  m, 320 spins  m, 1008 spins  m, 3520 spins  C (k_B a spin)  χ (μB/T a spin)  net moment / saturation  wavevector
2      0.891         0.883          0.882          0.99            0.0575           0.003                    0.5 0 0.5
2.48   0.860         0.851          0.847          0.96            0.0591           0.003                    0.5 0 0.5
3.29   0.809         0.796          0.796          1.09            0.0626           0.004                    0.5 0 0.5
4.37   0.717         0.708          0.707          1.03            0.0611           0.004                    0.5 0 0.5
5.4    0.645         0.615          0.609          1.15            0.0583           0.004                    0.5 0 0.5
7.17   0.442         0.352          0.240          1.68            0.0783           0.006                    0.5 0 0.5
9.52   0.314         0.205          0.120          1.05            0.0638           0.006                    0.5 0 0.375
11.8   0.268         0.170          0.099          1.02            0.0675           0.007                    0.5 0.1 0.5
15.6   0.238         0.146          0.085          0.63            0.0703           0.008                    0.5 0.1 0.375

Peaks in that Monte Carlo, polymorph S4
spins  peak of m's variance (K)  maximum of smoothed C (K)  its height (k_B a spin)
320    6.58                      6.22                       1.48
1008   6.8                       6.68                       1.45
3520   6.63                      6.68                       1.52
peak of m's variance for 8 sets of couplings drawn from the fit's errors, each cooled through half as many temperatures, 320 spins (K): 3.43, 8.43, 4.8, 2.91, 8.36, 1.57, 3.23, 6.63
their standard deviation (K): 2.6
m at the lowest temperature (0.562 K), from the smallest cell to the largest: 0.971, 0.968, 0.968
the largest cell's strongest wavevector at the 37 temperatures below the peak: 0.5 0 0.5 at 37
its highest m there: 0.968

The lowest order after its own relaxation in r²SCAN+U+D4, polymorph S4. A supercell has its own k-mesh, so this energy doesn't compare with the primitive cell's
state         atoms  volume (Å³ an atom)  space group  E (eV)         gap (eV)  moments (μB)
lowest order  28     27.079               P1           -150238.87275  0.575     Mn +4.21,-4.22,-4.21,+4.22



Our DFT code, the lowest of the runs with spin–orbit coupling, polymorph S4. Fully relativistic potentials give this energy a zero of its own
Magnetization: |M| = 0.0000 μB,  M = (+0.0000, -0.0000, -0.0000) μB
E sigma→0 (E₀):  -150036.138802 eV
--- Hubbard shell moments (per corrected site; Tr N in electrons; μ in μ_B) ---
  shell 0 (Mn): Tr N=5.2089  μ_S=(+3.7522, +2.9040, -0.2400)  μ_L=(+0.0068, +0.0037, +0.0001)  μ=(+3.7589, +2.9077, -0.2399)
  shell 1 (Mn): Tr N=5.1943  μ_S=(-3.7627, -2.9123, +0.2406)  μ_L=(-0.0053, -0.0025, +0.0007)  μ=(-3.7680, -2.9149, +0.2412)
  shell 2 (Mn): Tr N=5.2089  μ_S=(-3.7522, -2.9040, +0.2400)  μ_L=(-0.0068, -0.0037, -0.0001)  μ=(-3.7589, -2.9077, +0.2399)
  shell 3 (Mn): Tr N=5.1943  μ_S=(+3.7627, +2.9123, -0.2406)  μ_L=(+0.0053, +0.0025, -0.0007)  μ=(+3.7680, +2.9149, -0.2412)

### Limits

An order is the lowest only among the collinear ones that were tried, and on the one state of the open shells that they started from. Any temperature is for classical spins with fitted couplings. For an open f shell that isn't half filled, those leave out the shell's large anisotropy, and the temperature is no prediction.

## Charges and bonding of MnAsTe4F in polymorph S4

It is one ordered structure, in space group P1.

Bader's analysis divides space at the surfaces across which the electron density has no gradient, so that each nucleus has a basin. The basins were found in the density of all electrons, rebuilt from the projector-augmented waves, with the weights of Yu and Trinkle in critic2. The smooth valence density was then added up in them, since a grid can't resolve the cusps at the nuclei.

The cell has 14 atoms, and these vectors in Å, which fix the axes x, y and z and all fractional coordinates: a₁ = (4.1537, 0.0019, 0.0111); a₂ = (0.0822, 9.1838, -0.0335); a₃ = (0.1030, 0.3697, 9.7312). The density is that of r²SCAN+rVV10 in VASP at 600 eV, on a 6×3×3 mesh of k-points, and is tabulated on a grid of 72×160×180 points. A Hubbard U − J of 1.9 eV on the d shell of Mn is added, as calculated in VASP for this composition, chosen within the range tried to match HSE06's moment, and the structure is kept as it was relaxed, without a U and with the relaxation's own spins. The spins are in the lowest collinear order that was found for a cell of 14 atoms, with opposed sublattices.

```
       N       E                     dE             d eps       ncg     rms          rms(c)
DAV:   1     0.164555840349E+04    0.16456E+04   -0.56104E+04 13815   0.443E+03
DAV:   2     0.840493803979E+02   -0.15615E+04   -0.14938E+04 14610   0.155E+03
DAV:   3    -0.264717198457E+03   -0.34877E+03   -0.33425E+03 16025   0.464E+02
DAV:   4    -0.304812613425E+03   -0.40095E+02   -0.38274E+02 16060   0.138E+02
DAV:   5    -0.307892013418E+03   -0.30794E+01   -0.28876E+01 14990   0.319E+01
DAV:   6    -0.308305683283E+03   -0.41367E+00   -0.39255E+00 14460   0.113E+01    0.395E+01
DAV:   7    -0.274473843893E+03    0.33832E+02   -0.10042E+02 15120   0.130E+02    0.225E+01
DAV:   8    -0.275546022015E+03   -0.10722E+01   -0.91177E+00 16190   0.473E+01    0.158E+01
DAV:   9    -0.276066954698E+03   -0.52093E+00   -0.53209E+00 15630   0.360E+01    0.751E+00
DAV:  10    -0.276083929742E+03   -0.16975E-01   -0.13936E+00 15630   0.134E+01    0.634E+00
DAV:  11    -0.276185346714E+03   -0.10142E+00   -0.25564E-01 15180   0.734E+00    0.239E+00
DAV:  12    -0.276173529227E+03    0.11817E-01   -0.63087E-02 15320   0.456E+00    0.875E-01
DAV:  13    -0.276169686114E+03    0.38431E-02   -0.59545E-02 15055   0.577E+00    0.390E-01
DAV:  14    -0.276171123883E+03   -0.14378E-02   -0.13775E-02 15550   0.202E+00    0.222E-01
DAV:  15    -0.276170863295E+03    0.26059E-03   -0.19302E-03 15760   0.130E+00    0.136E-01
DAV:  16    -0.276170988435E+03   -0.12514E-03   -0.10836E-03 15830   0.748E-01    0.786E-02
DAV:  17    -0.276170907897E+03    0.80537E-04   -0.22797E-04 15400   0.352E-01    0.559E-02
DAV:  18    -0.276170805876E+03    0.10202E-03   -0.80574E-05 13210   0.176E-01    0.162E-02
DAV:  19    -0.276170810789E+03   -0.49123E-05   -0.82326E-06  7405   0.496E-02    0.110E-02
DAV:  20    -0.276170810124E+03    0.66471E-06   -0.35403E-06  6620   0.533E-02
   1 F= -.27617081E+03 E0= -.27617081E+03  d E =-.360608E-12  mag=    -0.0000
```

This is critic2's table, with the atoms in order of atomic number. Volumes are in bohr³, each of 0.14818 Å³. The last column has the valence electrons in each basin, and the columns cp, ncp and mult, which label the sites, aren't used. Nor are Pop and Lap, the sums of the whole density and its Laplacian, which the cusps spoil.

```
* Integrated atomic properties
# Integrable properties 1 to 4
# Id   cp   ncp   Name  Z   mult     Volume            Pop             Lap          electrons
  1    1    1      F    9   --   8.88987090E+01  9.82672486E+00 -1.01860950E-01  7.85431591E+00
  2    2    2      F    9   --   9.36277955E+01  9.84912913E+00  2.46620207E-01  7.85440605E+00
  3    3    3      Mn   25  --   8.25673295E+01  2.27057440E+01  8.35952376E-02  1.36518636E+01
  4    4    4      Mn   25  --   8.50806000E+01  2.31782467E+01  1.52155010E-01  1.36344824E+01
  5    5    5      As   33  --   1.60656652E+02  3.19088466E+01  3.28424909E-02  1.51105252E+01
  6    6    6      As   33  --   1.49864590E+02  3.38060568E+01 -1.91411575E-01  1.48359720E+01
  7    7    7      Te   52  --   2.26875368E+02  5.04041165E+01 -2.24355805E-02  6.10471085E+00
  8    8    8      Te   52  --   2.38615194E+02  5.05205016E+01 -1.93807416E-01  6.31642086E+00
  9    9    9      Te   52  --   2.24641474E+02  5.05759236E+01  4.22322626E-01  5.98936885E+00
  10   10   10     Te   52  --   2.53184202E+02  5.10142372E+01 -3.58448792E-01  6.32758773E+00
  11   11   11     Te   52  --   2.13488593E+02  5.11859087E+01 -8.85396826E-02  5.95002400E+00
  12   12   12     Te   52  --   2.26590391E+02  5.42454568E+01  1.42080193E-01  6.15621997E+00
  13   13   13     Te   52  --   2.44278308E+02  5.10779296E+01 -1.24126929E-01  6.19826710E+00
  14   14   14     Te   52  --   2.16965182E+02  5.03080979E+01  1.01515984E-03  6.01583632E+00
------------------------------------------------------------------------------------------------
  Sum                            2.50533439E+03  5.40606920E+02 -1.00415462E-11  1.22000001E+02
```

critic2 took 5.7 s, reading the grids included, with 16 threads (Intel(R) Xeon(R) Processor).

The basins hold 122.000 of the cell's 122 valence electrons, and fill 371.25 of its 371.25 Å³. An atom's charge is the valence count that the calculation gives it, less the electrons N in its basin. Its radius is that of a sphere of the basin's volume.

The moments are sums of VASP's spin density in soft-edged spheres round the atoms, as large as can be without overlapping (radii Mn 0.96 Å). They miss the spin between the spheres, so they can lie below VASP's projected moments.

| Site | Atoms | Fractional position | Valence | N | Charge (e) | Volume (Å³) | Radius (Å) | Moment in a sphere (μB) |
| --- | --- | --- | --- | --- | --- | --- | --- | --- |
| Mn1 | 1 | 0.505 0.659 0.619 | 15 | 13.652 | +1.348 | 12.24 | 1.43 | +4.19 |
| Mn2 | 1 | 0.004 0.942 0.649 | 15 | 13.634 | +1.366 | 12.61 | 1.44 | -4.20 |
| Te1 | 1 | 0.453 0.352 0.540 | 6 | 6.105 | -0.105 | 33.62 | 2.00 | 0.00 |
| Te2 | 1 | 0.020 0.971 0.348 | 6 | 6.316 | -0.316 | 35.36 | 2.04 | 0.00 |
| Te3 | 1 | 0.025 0.362 0.131 | 6 | 5.989 | +0.011 | 33.29 | 2.00 | 0.00 |
| Te4 | 1 | 0.523 0.599 0.904 | 6 | 6.328 | -0.328 | 37.52 | 2.08 | 0.00 |
| Te5 | 1 | 0.001 0.820 0.948 | 6 | 5.950 | +0.050 | 31.64 | 1.96 | -0.01 |
| Te6 | 1 | 0.510 0.069 0.972 | 6 | 6.156 | -0.156 | 33.58 | 2.00 | 0.00 |
| Te7 | 1 | 0.977 0.237 0.732 | 6 | 6.198 | -0.198 | 36.20 | 2.05 | +0.01 |
| Te8 | 1 | 0.477 0.715 0.319 | 6 | 6.016 | -0.016 | 32.15 | 1.97 | +0.01 |
| As1 | 1 | 0.013 0.509 0.353 | 15 | 15.111 | -0.111 | 23.81 | 1.78 | 0.00 |
| As2 | 1 | 0.482 0.163 0.228 | 15 | 14.836 | +0.164 | 22.21 | 1.74 | 0.00 |
| F1 | 1 | 0.003 0.710 0.613 | 7 | 7.854 | -0.854 | 13.17 | 1.47 | +0.03 |
| F2 | 1 | 0.504 0.894 0.647 | 7 | 7.854 | -0.854 | 13.87 | 1.49 | -0.03 |

For an error bar the charges were found again in r²SCAN+U with lighter settings: 500 eV, a 3×1×1 mesh, a grid of 60×128×144 points and no rVV10.

```
* Integrated atomic properties
# Integrable properties 1 to 4
# Id   cp   ncp   Name  Z   mult     Volume            Pop             Lap          electrons
  1    1    1      F    9   --   8.89128443E+01  9.91578018E+00 -5.86366568E-02  7.85446259E+00
  2    2    2      F    9   --   9.34417771E+01  9.82898996E+00 -6.75428907E-01  7.85490420E+00
  3    3    3      Mn   25  --   8.21091625E+01  2.30584921E+01 -8.87151506E-02  1.36353759E+01
  4    4    4      Mn   25  --   8.48090514E+01  2.24396146E+01  2.84529031E-03  1.36235433E+01
  5    5    5      As   33  --   1.60987148E+02  3.37598904E+01  9.77200835E-02  1.51124652E+01
  6    6    6      As   33  --   1.50561642E+02  4.18326438E+01 -3.98918090E-01  1.48517564E+01
  7    7    7      Te   52  --   2.26661383E+02  5.57351713E+01  6.90247328E-01  6.10236574E+00
  8    8    8      Te   52  --   2.38200443E+02  5.11478872E+01  5.03364343E-01  6.31316081E+00
  9    9    9      Te   52  --   2.24047503E+02  4.99853121E+01  2.82547286E-01  5.96742270E+00
  10   10   10     Te   52  --   2.53847725E+02  5.04992764E+01 -2.06867569E-01  6.34731514E+00
  11   11   11     Te   52  --   2.13485407E+02  5.09563843E+01 -6.93786260E-02  5.95129034E+00
  12   12   12     Te   52  --   2.27027710E+02  5.11658527E+01  2.24100466E-01  6.17000058E+00
  13   13   13     Te   52  --   2.43575320E+02  4.96760201E+01 -4.25860819E-01  6.17329372E+00
  14   14   14     Te   52  --   2.17667271E+02  4.98670022E+01  1.22981021E-01  6.04264159E+00
------------------------------------------------------------------------------------------------
  Sum                            2.50533439E+03  5.49868317E+02  5.96012129E-12  1.21999998E+02
```

critic2 took 2.4 s, reading the grids included, with 16 threads (Intel(R) Xeon(R) Processor).

Then they were found with those settings in the hybrid HSE06, with no U.

```
       N       E                     dE             d eps       ncg     rms          rms(c)
DAV:   1    -0.860435563556E+02   -0.86044E+02   -0.36775E+00   720   0.142E+01    0.167E+00
DAV:   2    -0.860840350722E+02   -0.40479E-01   -0.34302E-01  1050   0.317E+00    0.134E+00
DAV:   3    -0.860784242747E+02    0.56108E-02   -0.17021E-02  1110   0.951E-01    0.994E-01
DAV:   4    -0.860752334803E+02    0.31908E-02   -0.36662E-03  1020   0.425E-01    0.694E-01
DAV:   5    -0.860736904331E+02    0.15430E-02   -0.98386E-04   960   0.178E-01    0.494E-01
DAV:   6    -0.860727904793E+02    0.89995E-03   -0.25477E-04   720   0.106E-01    0.357E-01
DAV:   7    -0.860722916129E+02    0.49887E-03   -0.19093E-04   720   0.111E-01    0.259E-01
DAV:   8    -0.860720286144E+02    0.26300E-03   -0.13811E-04   720   0.980E-02    0.188E-01
DAV:   9    -0.860718938560E+02    0.13476E-03   -0.12462E-04   720   0.101E-01    0.136E-01
DAV:  10    -0.860718263131E+02    0.67543E-04   -0.93159E-05   720   0.899E-02    0.974E-02
DAV:  11    -0.860717950000E+02    0.31313E-04   -0.72651E-05   720   0.879E-02    0.690E-02
DAV:  12    -0.860717811798E+02    0.13820E-04   -0.51139E-05   720   0.737E-02    0.486E-02
DAV:  13    -0.860717765820E+02    0.45978E-05   -0.39629E-05   720   0.720E-02    0.335E-02
DAV:  14    -0.860717758328E+02    0.74918E-06   -0.27987E-05   720   0.585E-02
   1 F= -.86071776E+02 E0= -.86071776E+02  d E =-.175736E-24  mag=     0.0000
```

```
* Integrated atomic properties
# Integrable properties 1 to 4
# Id   cp   ncp   Name  Z   mult     Volume            Pop             Lap          electrons
  1    1    1      F    9   --   8.87159650E+01  9.92346540E+00 -6.12712349E-02  7.86181992E+00
  2    2    2      F    9   --   9.32306473E+01  9.83585614E+00 -6.90393876E-01  7.86145017E+00
  3    3    3      Mn   25  --   8.24632512E+01  2.30602491E+01 -1.39786397E-01  1.36371177E+01
  4    4    4      Mn   25  --   8.52014143E+01  2.24401036E+01 -1.03551150E-03  1.36239180E+01
  5    5    5      As   33  --   1.61503343E+02  3.37532163E+01  5.89103109E-02  1.51051715E+01
  6    6    6      As   33  --   1.50117107E+02  4.17922099E+01 -3.97414252E-01  1.48109195E+01
  7    7    7      Te   52  --   2.26229481E+02  5.57308496E+01  7.12393386E-01  6.09821309E+00
  8    8    8      Te   52  --   2.38782247E+02  5.11723011E+01  4.49906094E-01  6.33744651E+00
  9    9    9      Te   52  --   2.24342377E+02  5.00077668E+01  3.17947646E-01  5.98975227E+00
  10   10   10     Te   52  --   2.54075104E+02  5.05071137E+01 -1.48481299E-01  6.35533266E+00
  11   11   11     Te   52  --   2.12646934E+02  5.09314313E+01 -7.87896281E-02  5.92668791E+00
  12   12   12     Te   52  --   2.27831981E+02  5.11940748E+01  1.75416037E-01  6.19804822E+00
  13   13   13     Te   52  --   2.43224330E+02  4.96652561E+01 -3.94064186E-01  6.16266957E+00
  14   14   14     Te   52  --   2.16970206E+02  4.98556299E+01  1.96662911E-01  6.03145120E+00
------------------------------------------------------------------------------------------------
  Sum                            2.50533439E+03  5.49869524E+02 -1.49729396E-11  1.21999998E+02
```

The error bar is the root of the sum of the squares of the two changes in each element's mean. It covers the settings and the choice between these two functionals, and not the choice of how to divide space.

| Element | First run (e) | Lighter settings (e) | HSE06 (e) | ± |
| --- | --- | --- | --- | --- |
| Mn | +1.357 | +1.371 | +1.369 | 0.014 |
| Te | -0.132 | -0.133 | -0.137 | 0.004 |
| As | +0.027 | +0.018 | +0.042 | 0.026 |
| F | -0.854 | -0.855 | -0.862 | 0.007 |

Hirshfeld's rule divides space otherwise. It shares the density at each point among the atoms in proportion to their free, neutral densities, and usually gives smaller charges. Here it was applied to the smooth valence density of the first run.

```
* Integrated atomic properties
# Integrable properties 1 to 4
# Id   cp   ncp   Name  Z   mult     Volume            Pop             Lap          electrons
  1    1    1      F    9   --   5.70550634E+01  9.18837160E+00 -2.51272756E+00  7.21747535E+00
  2    2    2      F    9   --   5.92080410E+01  9.21426205E+00 -2.47635767E+00  7.22106374E+00
  3    3    3      Mn   25  --   1.46987330E+02  2.38579573E+01  2.70733886E+00  1.47672583E+01
  4    4    4      Mn   25  --   1.54301818E+02  2.43289857E+01  2.76342989E+00  1.47503536E+01
  5    5    5      As   33  --   1.58539118E+02  3.18192643E+01 -5.50103438E-02  1.49468145E+01
  6    6    6      As   33  --   1.61528211E+02  3.39338041E+01  8.09235994E-02  1.48921390E+01
  7    7    7      Te   52  --   2.16229434E+02  5.02692428E+01 -1.00510885E-01  5.99710909E+00
  8    8    8      Te   52  --   2.19258506E+02  5.02554341E+01 -1.43557201E-01  6.08522047E+00
  9    9    9      Te   52  --   2.24693100E+02  5.05610082E+01  2.24087474E-02  6.02679621E+00
  10   10   10     Te   52  --   2.35875299E+02  5.07412067E+01 -1.38711633E-01  6.06963936E+00
  11   11   11     Te   52  --   2.12307983E+02  5.11884077E+01  4.81463605E-02  5.96015886E+00
  12   12   12     Te   52  --   2.16648841E+02  5.41121781E+01 -1.02202784E-01  6.04715167E+00
  13   13   13     Te   52  --   2.29744234E+02  5.08867390E+01 -1.31156968E-01  6.02017989E+00
  14   14   14     Te   52  --   2.12957409E+02  5.02500583E+01  3.79875839E-02  5.99864087E+00
------------------------------------------------------------------------------------------------
  Sum                            2.50533439E+03  5.40606920E+02  2.22488777E-10  1.22000001E+02
```

critic2 took 7.2 s, reading the grids included, with 16 threads (Intel(R) Xeon(R) Processor).

| Element | Valence | Mean N | Hirshfeld charge (e) | Bader charge (e) |
| --- | --- | --- | --- | --- |
| Mn | 15 | 14.759 | +0.241 | +1.357 |
| Te | 6 | 6.026 | -0.026 | -0.132 |
| As | 15 | 14.919 | +0.081 | +0.027 |
| F | 7 | 7.219 | -0.219 | -0.854 |

The nominal charges are oxidation states that were assumed with the composition, and not calculated, so they need not be this structure's. Against them the mean Bader charges are Mn +1.36 for +4 (34%), Te -0.13 for -2 (7%), As +0.03 for +5 (1%) and F -0.85 for -1 (85%).

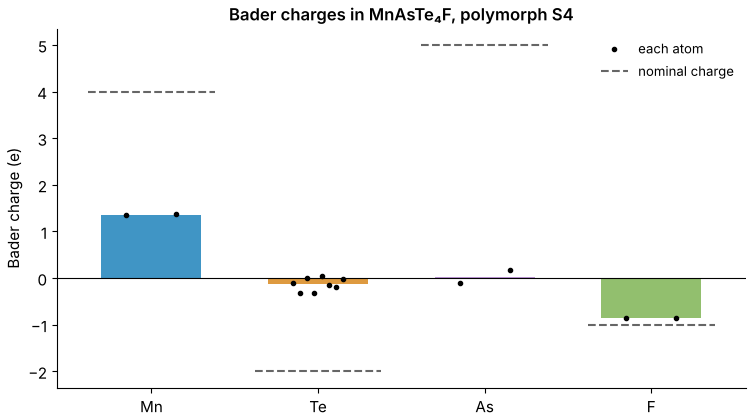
The Bader charge of each atom (dots) and each element's mean (bars), with the assumed nominal charges (dashed).

Neighbours are pairs with no third atom in the sphere that they span, and within 1.2 times either atom's nearest distance, with each distance scaled by the two covalent radii. A contact with under a fifth of the density of the densest one between the same elements is left out, as is one whose line dips twice. Along each pair's straight line the density of all electrons was interpolated, and its least value found. That lies close to the bond critical point of an unbent bond. It is low where closed shells touch, and higher where electrons are shared. Its place divides the distance into two radii.

| Pair | Distance (Å) | In the cell | Least density (e/Å³) | First radius (Å) | Second radius (Å) |
| --- | --- | --- | --- | --- | --- |
| Te3–As1 | 2.589 | 1 | 0.520 | 1.35 | 1.24 |
| Te6–As2 | 2.671 | 1 | 0.462 | 1.39 | 1.28 |
| Te8–As1 | 2.717 | 1 | 0.427 | 1.39 | 1.33 |
| Te3–As2 | 2.774 | 1 | 0.396 | 1.44 | 1.33 |
| Te2–As2 | 2.827 | 1 | 0.354 | 1.50 | 1.33 |
| Te8–As1 | 2.922 | 1 | 0.297 | 1.49 | 1.43 |
| Te1–As1 | 2.936 | 1 | 0.290 | 1.50 | 1.44 |
| Te3–As2 | 3.038 | 1 | 0.254 | 1.61 | 1.43 |
| Te2–As2 | 3.050 | 1 | 0.236 | 1.59 | 1.46 |
| Mn2–F2 | 2.119 | 1 | 0.372 | 1.06 | 1.06 |
| Mn1–F1 | 2.126 | 1 | 0.366 | 1.06 | 1.06 |
| Mn2–F2 | 2.128 | 1 | 0.364 | 1.06 | 1.06 |
| Mn1–F1 | 2.134 | 1 | 0.359 | 1.07 | 1.07 |
| Mn2–F1 | 2.169 | 1 | 0.337 | 1.08 | 1.08 |
| Mn1–F2 | 2.184 | 1 | 0.325 | 1.09 | 1.09 |
| Te1–Te7 | 2.882 | 1 | 0.382 | 1.47 | 1.41 |
| Te4–Te5 | 2.899 | 1 | 0.373 | 1.48 | 1.42 |
| Te4–Te5 | 2.990 | 1 | 0.324 | 1.52 | 1.47 |
| Te2–Te8 | 3.028 | 1 | 0.300 | 1.54 | 1.48 |
| Te1–Te7 | 3.044 | 1 | 0.298 | 1.49 | 1.55 |
| Te5–Te6 | 3.064 | 1 | 0.281 | 1.50 | 1.56 |
| Te5–Te6 | 3.146 | 1 | 0.242 | 1.54 | 1.60 |
| Te2–Te8 | 3.301 | 1 | 0.183 | 1.68 | 1.62 |
| Te6–Te7 | 3.359 | 1 | 0.165 | 1.71 | 1.65 |
| Mn1–Te4 | 2.813 | 1 | 0.298 | 1.21 | 1.60 |
| Mn2–Te7 | 2.860 | 1 | 0.275 | 1.23 | 1.63 |
| Mn2–Te2 | 2.935 | 1 | 0.233 | 1.26 | 1.67 |
| Mn1–Te8 | 2.954 | 1 | 0.235 | 1.24 | 1.71 |
| Mn1–Te1 | 2.955 | 1 | 0.232 | 1.27 | 1.68 |
| Mn2–Te5 | 3.088 | 1 | 0.188 | 1.30 | 1.79 |

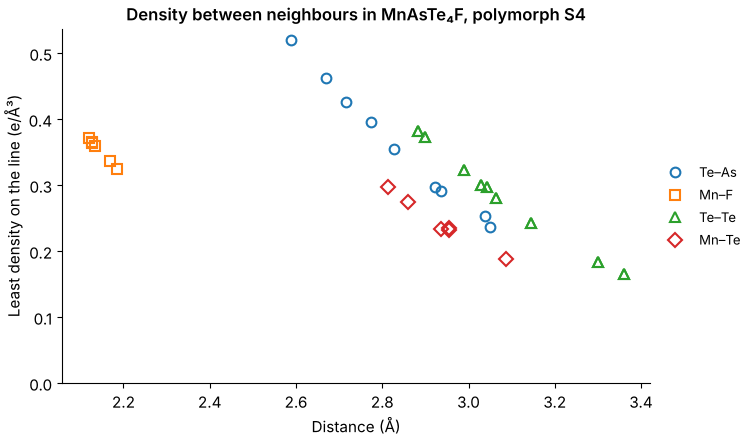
The least electron density on the straight line between each pair of neighbours, against their distance.

This is the density in e/Å³ along the densest contact of each pair of elements, against the share of the way from the first atom to the second.

| Share | Te–As, 2.59 Å | Mn–F, 2.12 Å | Te–Te, 2.88 Å | Mn–Te, 2.81 Å |
| --- | --- | --- | --- | --- |
| 0.15 | 26.7 | 20.7 | 20.4 | 12.6 |
| 0.20 | 10.7 | 12.5 | 6.61 | 4.93 |
| 0.25 | 3.73 | 6.21 | 2.2 | 1.82 |
| 0.30 | 1.56 | 2.88 | 1.01 | 0.755 |
| 0.35 | 0.898 | 1.36 | 0.642 | 0.406 |
| 0.40 | 0.661 | 0.696 | 0.484 | 0.308 |
| 0.45 | 0.56 | 0.434 | 0.408 | 0.302 |
| 0.50 | 0.522 | 0.372 | 0.382 | 0.343 |
| 0.55 | 0.53 | 0.435 | 0.398 | 0.422 |
| 0.60 | 0.589 | 0.623 | 0.464 | 0.547 |
| 0.65 | 0.697 | 1.01 | 0.613 | 0.751 |
| 0.70 | 0.952 | 1.72 | 0.983 | 1.18 |
| 0.75 | 1.76 | 3.01 | 2.18 | 2.51 |
| 0.80 | 5.13 | 5.27 | 6.61 | 7.4 |
| 0.85 | 20 | 8.73 | 20.4 | 21.9 |

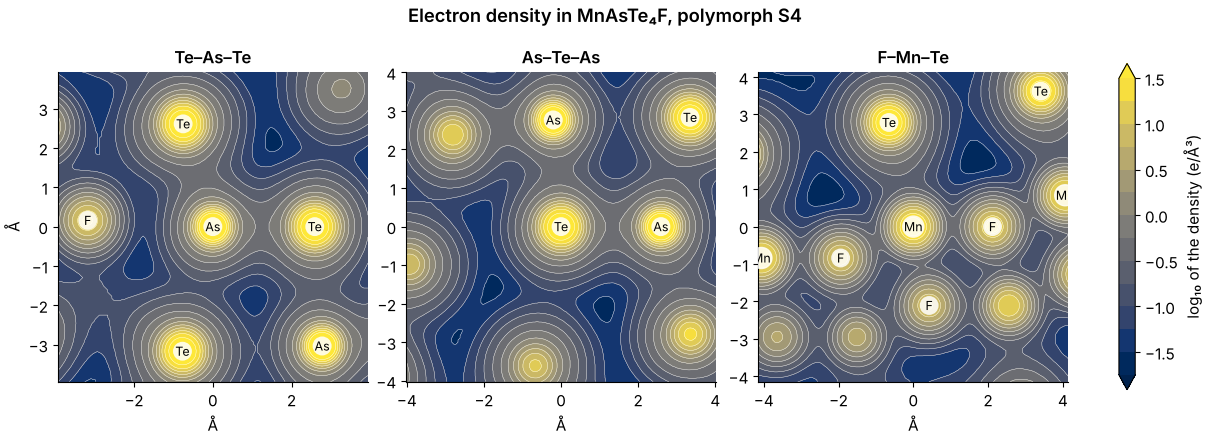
The density of all electrons in planes through Te–As–Te, As–Te–As and F–Mn–Te, with contours a quarter of a decade apart. Atoms within 0.35 Å of a plane are labelled.

The electron localisation function, ELF, is near 1 where electrons pair, 0.5 in a uniform gas, and near 0 between closed shells. It was found from the smooth valence orbitals, as the mean of the two spins', on a grid of 28×56×60 points, so it is only qualitative near a nucleus, and means nothing inside the cores. These are its values along the same lines.

| Share | Te–As | Mn–F | Te–Te | Mn–Te |
| --- | --- | --- | --- | --- |
| 0.25 | 0.70 | 0.71 | 0.78 | 0.48 |
| 0.30 | 0.75 | 0.60 | 0.80 | 0.22 |
| 0.35 | 0.78 | 0.37 | 0.80 | 0.15 |
| 0.40 | 0.79 | 0.17 | 0.78 | 0.29 |
| 0.45 | 0.79 | 0.07 | 0.74 | 0.53 |
| 0.50 | 0.77 | 0.11 | 0.71 | 0.72 |
| 0.55 | 0.74 | 0.28 | 0.70 | 0.85 |
| 0.60 | 0.71 | 0.52 | 0.72 | 0.90 |
| 0.65 | 0.71 | 0.72 | 0.73 | 0.91 |
| 0.70 | 0.69 | 0.81 | 0.73 | 0.90 |
| 0.75 | 0.62 | 0.83 | 0.71 | 0.87 |

| Pair | Mean ELF where the density is least |
| --- | --- |
| Te–As | 0.62 |
| Mn–F | 0.11 |
| Te–Te | 0.55 |
| Mn–Te | 0.41 |

Its maxima above 0.6 that lie over 0.45 Å from every nucleus mark bonding pairs, lone pairs, or the closed outer shell of an anion or a cation. One this close to a heavy atom can lie inside its core. In a void with almost no density the function is unreliable. Those over 0.5 Å beyond the nearest atom's covalent radius aren't listed. This is the highest beside each site.

| Nearest site | ELF | Fractional position | Distance (Å) | Next nearest | Its distance (Å) |
| --- | --- | --- | --- | --- | --- |
| Te5 | 0.96 | 0.000 0.804 0.050 | 1.00 | Te4 | 3.13 |
| Te8 | 0.95 | 0.500 0.714 0.217 | 1.00 | As1 | 3.04 |
| Te7 | 0.94 | 0.000 0.321 0.800 | 1.04 | Te1 | 3.14 |
| Te1 | 0.94 | 0.464 0.268 0.483 | 0.97 | As2 | 2.69 |
| Te4 | 0.93 | 0.536 0.554 0.000 | 1.01 | Te3 | 2.95 |
| Te3 | 0.93 | 0.143 0.411 0.067 | 0.90 | Te4 | 2.79 |
| Te2 | 0.92 | 0.036 0.982 0.450 | 1.01 | Mn2 | 1.96 |
| Te6 | 0.90 | 0.643 0.143 0.933 | 0.94 | Te7 | 2.52 |
| F2 | 0.84 | 0.500 0.911 0.700 | 0.55 | Mn2 | 2.14 |
| F1 | 0.84 | 0.000 0.696 0.667 | 0.53 | Mn1 | 2.15 |
| As2 | 0.80 | 0.571 0.196 0.300 | 0.86 | Te2 | 2.80 |
| As1 | 0.79 | 0.036 0.464 0.433 | 0.88 | Te1 | 2.26 |
| Mn2 | 0.72 | 0.893 0.946 0.650 | 0.46 | F2 | 1.69 |
| Mn1 | 0.72 | 0.393 0.661 0.617 | 0.47 | F1 | 1.68 |

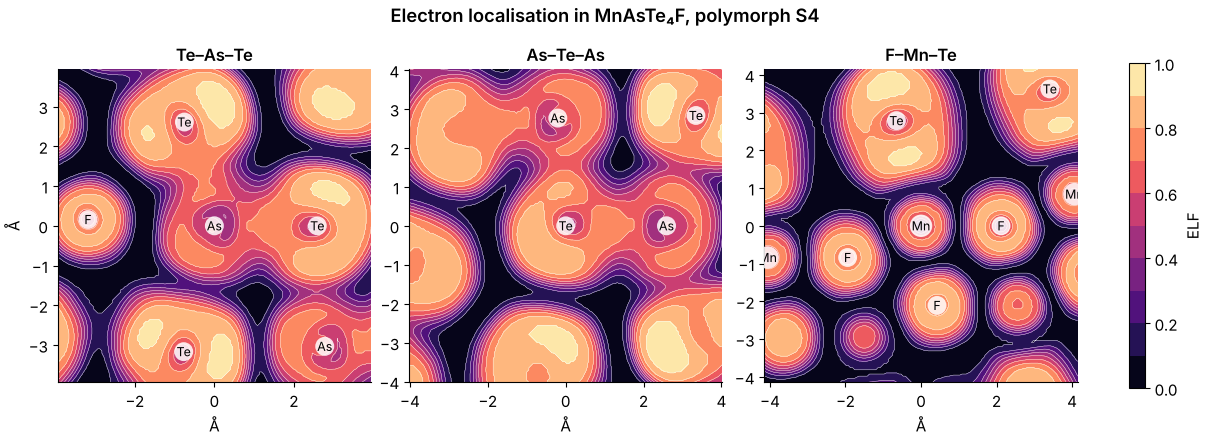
The electron localisation function of the valence electrons in planes through Te–As–Te, As–Te–As and F–Mn–Te. Atoms within 0.35 Å of a plane are labelled, and values inside their cores mean nothing. Any specks or ragged edges where the density is low are numerical noise.

VASP averages an electron's electrostatic energy in the smooth density over a small sphere round each nucleus. Between atoms of one element, a lower energy tends to bind the core electrons more tightly. It isn't a core level, which also feels exchange and correlation, and the true shape of the atom's own shells inside its sphere. So calculated core levels can split by more or less. These are VASP's values in eV, with the atoms in order of atomic number.

```
 average (electrostatic) potential at core
       1-118.0774       2-118.0733       3 -94.0347       4 -94.1303       5 -36.9795
       6 -37.3101       7 -94.6587       8 -93.9656       9 -94.4297      10 -93.8620
      11 -94.5502      12 -94.2480      13 -94.4153      14 -94.4909
```

| Site | Energy at the core (eV) | Below the element's mean (eV) | Madelung potential of the Bader charges (V) | Of the nominal charges (V) |
| --- | --- | --- | --- | --- |
| Mn1 | -94.035 | -0.05 | -10.64 | -20.54 |
| Mn2 | -94.130 | +0.05 | -10.71 | -27.28 |
| Te1 | -94.659 | +0.33 | +1.36 | +24.20 |
| Te2 | -93.966 | -0.36 | +2.25 | +23.80 |
| Te3 | -94.430 | +0.10 | -1.08 | +21.15 |
| Te4 | -93.862 | -0.47 | +2.18 | +0.34 |
| Te5 | -94.550 | +0.22 | -0.74 | -2.87 |
| Te6 | -94.248 | -0.08 | +0.61 | +1.94 |
| Te7 | -94.415 | +0.09 | +1.92 | +3.80 |
| Te8 | -94.491 | +0.16 | -0.22 | +24.81 |
| As1 | -36.980 | -0.17 | +0.59 | -21.35 |
| As2 | -37.310 | +0.17 | -2.12 | -29.79 |
| F1 | -118.077 | 0.00 | +11.77 | +32.47 |
| F2 | -118.073 | 0.00 | +11.88 | +26.35 |

The Madelung potentials are Ewald sums over point charges at the other nuclei. A higher one binds electrons more tightly, but it leaves out the atom's own charge and the shapes of its neighbours, so it need not follow small shifts. Their energy, E = ½ Σ qV, is -1.85 eV per atom with the Bader charges and -25.01 with the nominal ones.

## Thermal conductivity of the lattice of polymorph S4

The phonons here are calculated in the learned interatomic potential that was used for the structure search.

Phonons carry heat in two ways. Each mode travels as a particle until it is scattered, which gives κ = Σ c·v·v·τ/V from its heat capacity c, group velocity v and lifetime τ. Where branches lie closer together than their widths, heat also passes between them like a wave. That second part, the coherence, comes from the terms of the Green–Kubo formula that join two different branches at one wave vector, each weighted by a Lorentzian of their difference in frequency with the sum of their widths. It is negligible in simple crystals, but its share grows with temperature, and it can dominate in large or soft cells. Both need the modes' widths, and so the cubic part of the energy.

### Polymorph S4

The structure (14 atoms in the primitive cell) is at rest in the potential, and its harmonic constants come from a supercell of 210 atoms.

#### How anharmonic it is

Six supercells were drawn at each temperature from the harmonic phonons' own distribution of displacements, with zero-point motion and without modes under 0.3 THz. The measure is the rms of the force that the harmonic constants miss, over the rms of the whole force. Perturbation theory is taken here to be rough where that passes 0.4.

| T (K) | All atoms | F | Mn | As | Te |
| --- | --- | --- | --- | --- | --- |
| 100 | 0.282 | 0.244 | 0.278 | 0.302 | 0.293 |
| 300 | 0.577 | 0.399 | 0.404 | 0.698 | 0.598 |
| 600 | 0.587 | 0.423 | 0.450 | 0.652 | 0.621 |

#### Third-order force constants

Each atom of the primitive cell was moved by ±0.03 Å along each axis, together with each atom within 6.50 Å of it, in a supercell of 112 atoms. That took 21,888 supercells. From the force F on a third atom, Φ = −[F(+,+) − F(+,−) − F(−,+) + F(−,−)]/(4h²), where h is the step. The constants were kept for the 13,628 ordered sets of three atoms, the first in the primitive cell, that all lie within that range of one another. They should not depend on the order of the three, and averaging over the orders changed them by 3.47%. They should also sum to zero over any one atom, since moving the whole crystal costs nothing. The cut-off breaks that rule slightly, and restoring it changed them by 2.98%.

#### Widths

A mode decays into two others, or merges with one, at a rate given by the golden rule, and its width is that rate over 2π. The sum runs over a mesh of 630 wave vectors, of which 316 are distinct, with tetrahedra for the conservation of energy. Natural isotopes add a width that doesn't depend on temperature. Widths here are full widths in THz, and a lifetime is τ = 1/(2π × width). These are the optical modes at Γ. The rule fails for a mode that is wider than its frequency, and overstates the isotopes' width in a flat branch. No separate long-range electric term is added to the phonons, so the splitting of longitudinal from transverse optical modes is missing at Γ and rough near it.

| Mode | THz | Width at 100 K | 300 K | 600 K | From isotopes | Lifetime at 300 K (ps) |
| --- | --- | --- | --- | --- | --- | --- |
| 4 | 0.74 | overdamped | overdamped | overdamped | 0.0001 | overdamped |
| 5 | 1.21 | 0.0476 | 0.1471 | 0.2951 | 0.0002 | 1.08 |
| 6 | 1.25 | 0.0923 | 0.2829 | 0.5671 | 0.0002 | 0.562 |
| 7 | 1.37 | 0.0802 | 0.2441 | 0.4888 | 0.0002 | 0.652 |
| 8 | 1.46 | 0.2772 | 0.8342 | overdamped | 0.0002 | 0.191 |
| 9 | 1.70 | 0.1165 | 0.3566 | 0.7146 | 0.0003 | 0.446 |
| 10 | 1.81 | 0.0997 | 0.3049 | 0.6111 | 0.0004 | 0.521 |
| 11 | 1.95 | 0.3006 | 0.9070 | 1.8152 | 0.0003 | 0.175 |
| 12 | 2.05 | 0.1069 | 0.3239 | 0.6486 | 0.0007 | 0.490 |
| 13 | 2.32 | 0.0585 | 0.1827 | 0.3670 | 0.0004 | 0.869 |
| 14 | 2.45 | 0.2725 | 0.8262 | 1.6543 | 0.0005 | 0.193 |
| 15 | 2.58 | 0.1580 | 0.4839 | 0.9701 | 0.0008 | 0.328 |
| 16 | 2.72 | 0.2682 | 0.8178 | 1.6383 | 0.0015 | 0.194 |
| 17 | 2.85 | 0.1136 | 0.3473 | 0.6961 | 0.0027 | 0.455 |
| 18 | 2.99 | 0.1398 | 0.4202 | 0.8406 | 0.0027 | 0.376 |
| 19 | 3.06 | 0.1223 | 0.3690 | 0.7386 | 0.0013 | 0.430 |
| 20 | 3.10 | 0.1789 | 0.5393 | 1.0794 | 0.0016 | 0.294 |
| 21 | 3.20 | 0.1571 | 0.4737 | 0.9480 | 0.0068 | 0.331 |
| 22 | 3.29 | 0.4799 | 1.4512 | 2.9048 | 0.0020 | 0.110 |
| 23 | 3.48 | 0.4172 | 1.2509 | 2.5018 | 0.0020 | 0.127 |
| 24 | 3.49 | 0.5810 | 1.7485 | overdamped | 0.0008 | 0.0910 |
| 25 | 3.78 | 1.3089 | overdamped | overdamped | 0.0073 | overdamped |
| 26 | 3.85 | 0.1477 | 0.4436 | 0.8876 | 0.0008 | 0.358 |
| 27 | 4.07 | 0.6020 | 1.8001 | 3.6009 | 0.0000 | 0.0884 |
| 28 | 4.22 | 0.1394 | 0.4263 | 0.8566 | 0.0000 | 0.373 |
| 29 | 4.43 | 0.3027 | 0.8903 | 1.7772 | 0.0079 | 0.177 |
| 30 | 4.64 | 0.1259 | 0.3669 | 0.7318 | 0.0020 | 0.431 |
| 31 | 4.70 | 0.3259 | 0.9661 | 1.9302 | 0.0015 | 0.164 |
| 32 | 4.87 | 0.0939 | 0.2783 | 0.5562 | 0.0016 | 0.569 |
| 33 | 5.09 | 0.0975 | 0.2877 | 0.5748 | 0.0002 | 0.553 |
| 34 | 5.36 | 0.1412 | 0.4114 | 0.8204 | 0.0027 | 0.384 |
| 35 | 5.76 | 0.0496 | 0.1519 | 0.3053 | 0.0001 | 1.05 |
| 36 | 5.90 | 0.0821 | 0.2355 | 0.4689 | 0.0051 | 0.662 |
| 37 | 6.14 | 0.0829 | 0.2444 | 0.4892 | 0.0001 | 0.651 |
| 38 | 6.56 | 0.0199 | 0.0544 | 0.1076 | 0.0239 | 2.03 |
| 39 | 7.95 | 0.2576 | 0.7376 | 1.4686 | 0.0000 | 0.216 |
| 40 | 8.19 | 0.2876 | 0.8263 | 1.6461 | 0.0000 | 0.193 |
| 41 | 10.13 | 0.2524 | 0.6748 | 1.3341 | 0.0000 | 0.236 |
| 42 | 11.89 | 0.1955 | 0.4591 | 0.8905 | 0.0000 | 0.347 |

Over the whole mesh at 300 K, with the branches numbered by frequency and the means weighted by heat capacity:

| Branch | Mean THz | Heat capacity (kJ/(m³ K)) | Mean speed (km/s) | Mean width (THz) | Particle conductivity (mW/(m K)) |
| --- | --- | --- | --- | --- | --- |
| 1 | 0.53 | 31.1 | 1.972 | overdamped | 3.7 |
| 2 | 0.99 | 37.8 | 0.960 | 0.4105 | 10.2 |
| 3 | 1.16 | 37.8 | 0.867 | 0.3898 | 7.5 |
| 4 | 1.33 | 37.8 | 0.763 | 0.3693 | 5.6 |
| 5 | 1.45 | 37.8 | 0.633 | 0.3269 | 3.6 |
| 6 | 1.55 | 37.8 | 0.585 | 0.3355 | 3.0 |
| 7 | 1.66 | 37.7 | 0.577 | 0.3486 | 2.7 |
| 8 | 1.77 | 37.7 | 0.550 | 0.3632 | 2.3 |
| 9 | 1.91 | 37.7 | 0.464 | 0.3902 | 1.7 |
| 10 | 2.03 | 37.6 | 0.480 | 0.3766 | 1.7 |
| 11 | 2.15 | 37.6 | 0.489 | 0.4461 | 1.7 |
| 12 | 2.27 | 37.5 | 0.437 | 0.5119 | 1.0 |
| 13 | 2.40 | 37.5 | 0.441 | 0.6295 | 1.5 |
| 14 | 2.52 | 37.4 | 0.378 | 0.5850 | 0.8 |
| 15 | 2.62 | 37.4 | 0.424 | 0.6002 | 1.1 |
| 16 | 2.74 | 37.3 | 0.406 | 0.6264 | 0.7 |
| 17 | 2.83 | 37.3 | 0.392 | 0.5785 | 0.7 |
| 18 | 2.94 | 37.3 | 0.359 | 0.6100 | 0.7 |
| 19 | 3.03 | 37.2 | 0.296 | 0.6485 | 0.4 |
| 20 | 3.15 | 37.2 | 0.342 | 0.7971 | 0.4 |
| 21 | 3.25 | 37.1 | 0.338 | 0.9124 | 0.4 |
| 22 | 3.39 | 37.0 | 0.422 | 1.2478 | 0.8 |
| 23 | 3.52 | 37.0 | 0.418 | 1.9611 | 0.5 |
| 24 | 3.68 | 36.9 | 0.377 | 1.6470 | 0.4 |
| 25 | 3.84 | 36.8 | 0.291 | 2.3661 | 0.1 |
| 26 | 3.98 | 36.7 | 0.312 | 1.3780 | 0.2 |
| 27 | 4.15 | 36.6 | 0.305 | 1.3061 | 0.2 |
| 28 | 4.29 | 36.5 | 0.431 | 1.0316 | 1.1 |
| 29 | 4.43 | 36.4 | 0.434 | 0.9096 | 0.8 |
| 30 | 4.67 | 36.2 | 0.305 | 0.9903 | 0.3 |
| 31 | 4.83 | 36.1 | 0.324 | 0.4432 | 2.7 |
| 32 | 4.99 | 36.0 | 0.315 | 0.2734 | 2.8 |
| 33 | 5.24 | 35.8 | 0.148 | 0.2648 | 0.2 |
| 34 | 5.48 | 35.6 | 0.572 | 0.2473 | 10.0 |
| 35 | 5.80 | 35.3 | 0.206 | 0.1713 | 0.6 |
| 36 | 6.12 | 35.1 | 0.688 | 0.2074 | 13.1 |
| 37 | 6.34 | 34.9 | 0.541 | 0.2489 | 3.1 |
| 38 | 6.69 | 34.5 | 0.529 | 0.2414 | 6.2 |
| 39 | 7.55 | 33.6 | 0.987 | 0.6952 | 2.8 |
| 40 | 7.81 | 33.4 | 0.591 | 0.8468 | 0.8 |
| 41 | 10.87 | 29.7 | 1.038 | 0.7644 | 3.0 |
| 42 | 11.81 | 28.4 | 0.230 | 0.5953 | 0.2 |

The heat capacity comes to 1.52 MJ/(m³ K), and the last column to 0.101 W/(m K). The mean mode moves at 0.51 km/s. Weighted by the particle conductivity, the median speed is 1.36 km/s, the median lifetime 0.61 ps and the median mean free path 0.78 nm.

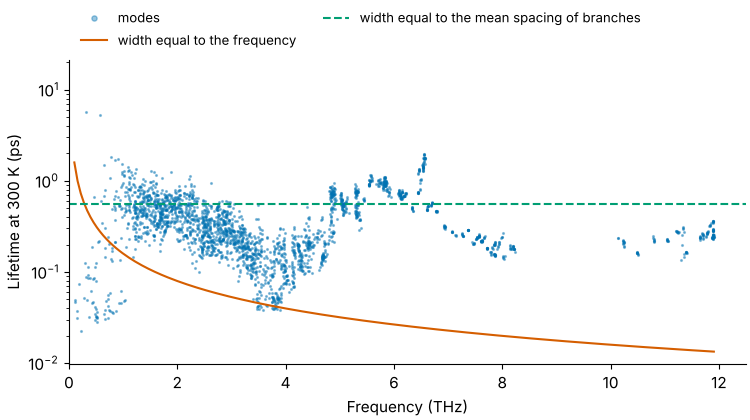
The lifetimes at 300 K of 2,500 modes of S4, picked at random from the mesh's distinct wave vectors. Modes below the dashed line overlap their neighbours, as do some above it where branches crowd. Below the solid line a mode would hardly oscillate, and 80 of those drawn lie there.

#### The conductivity

Conductivities are in W/(m K). x, y and z are the Cartesian axes in which the conventional cell's unit vectors are a = (1.000, 0.001, 0.002), b = (0.010, 1.000, −0.003), c = (0.010, 0.039, 0.999).

| T (K) | xx | yy | zz | yz | xz | xy | Mean as particles | Mean between branches | Mean in total | Width ÷ frequency, capped at 100%, mean by heat capacity |
| --- | --- | --- | --- | --- | --- | --- | --- | --- | --- | --- |
| 50 | 0.829 | 0.365 | 0.216 | −0.045 | 0.036 | −0.072 | 0.323 | 0.146 | 0.470 | 7.7% |
| 100 | 0.914 | 0.379 | 0.227 | −0.056 | 0.047 | −0.084 | 0.245 | 0.261 | 0.507 | 10.3% |
| 150 | 0.855 | 0.392 | 0.235 | −0.060 | 0.052 | −0.088 | 0.186 | 0.308 | 0.494 | 13.5% |
| 200 | 0.790 | 0.399 | 0.240 | −0.061 | 0.053 | −0.089 | 0.146 | 0.330 | 0.476 | 16.7% |
| 300 | 0.692 | 0.401 | 0.243 | −0.059 | 0.052 | −0.086 | 0.101 | 0.344 | 0.445 | 23.4% |
| 400 | 0.623 | 0.394 | 0.241 | −0.055 | 0.049 | −0.081 | 0.077 | 0.342 | 0.419 | 29.7% |
| 500 | 0.571 | 0.383 | 0.236 | −0.050 | 0.046 | −0.075 | 0.062 | 0.335 | 0.397 | 35.6% |
| 600 | 0.529 | 0.371 | 0.231 | −0.045 | 0.042 | −0.069 | 0.052 | 0.325 | 0.377 | 41.3% |
| 750 | 0.479 | 0.352 | 0.222 | −0.039 | 0.037 | −0.060 | 0.042 | 0.309 | 0.351 | 49.1% |
| 900 | 0.439 | 0.334 | 0.213 | −0.033 | 0.033 | −0.053 | 0.035 | 0.294 | 0.329 | 56.0% |

At 300 K the principal values are 0.222, 0.389 and 0.724, and the terms between branches give 77% of the mean. From 300 to 600 K the mean goes as T to the power −0.24, where particles with a classical heat capacity would give −1. The value at 50 K hangs on few modes, and is the least sure.

With the heat capacity C, the mean conductivity gives the diffusivity κ/C, which sets how fast a change of temperature spreads, and the effusivity √(κC), which sets how much heat a surface takes up.

| T (K) | κ (W/(m K)) | C (MJ/(m³ K)) | Diffusivity (mm²/s) | Effusivity (W √s/(m² K)) |
| --- | --- | --- | --- | --- |
| 100 | 0.507 | 1.18 | 0.430 | 770 |
| 300 | 0.445 | 1.52 | 0.293 | 820 |
| 600 | 0.377 | 1.57 | 0.240 | 770 |

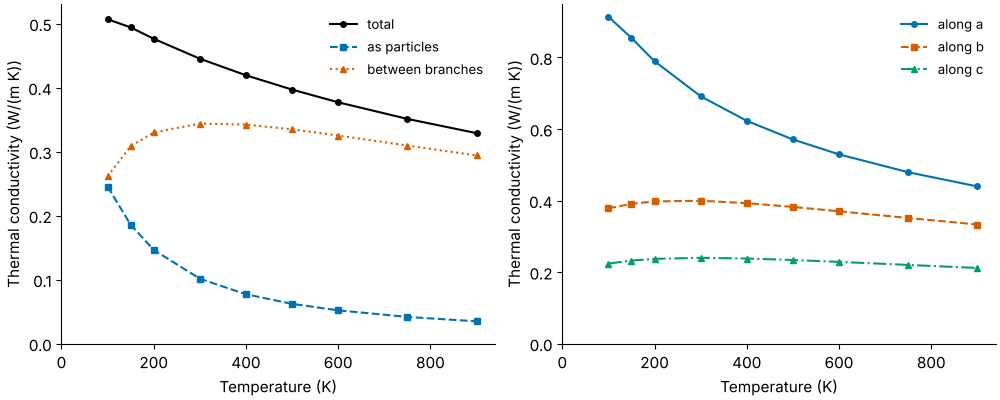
The lattice's thermal conductivity of S4, from the first run (on a mesh, with Lorentzian lines), as the mean over directions with its two parts (left), and in total along the conventional cell's axes (right).

#### Which phonons carry it

| Frequency (THz) | Particle conductivity at 300 K (mW/(m K)) |
| --- | --- |
| 0.00 to 0.60 | 7.2 |
| 0.60 to 1.19 | 15.2 |
| 1.19 to 1.79 | 15.1 |
| 1.79 to 2.38 | 8.4 |
| 2.38 to 2.98 | 4.2 |
| 2.98 to 3.57 | 2.5 |
| 3.57 to 4.17 | 0.8 |
| 4.17 to 4.76 | 2.2 |
| 4.76 to 5.36 | 5.7 |
| 5.36 to 5.95 | 10.8 |
| 5.95 to 6.55 | 14.6 |
| 6.55 to 7.14 | 8.0 |
| 7.14 to 7.74 | 2.2 |
| 7.74 to 8.34 | 1.0 |
| 8.34 to 8.93 | 0.0 |
| 8.93 to 9.53 | 0.0 |
| 9.53 to 10.12 | 0.0 |
| 10.12 to 10.72 | 1.2 |
| 10.72 to 11.31 | 1.8 |
| 11.31 to 11.91 | 0.3 |

| Mean free path up to (nm) | Share of the particle conductivity |
| --- | --- |
| 0.030 | 0.2% |
| 0.060 | 1.3% |
| 0.12 | 5.4% |
| 0.24 | 15.1% |
| 0.48 | 34.8% |
| 0.96 | 54.7% |
| 1.9 | 76.3% |
| 3.9 | 96.5% |
| 7.7 | 98.9% |

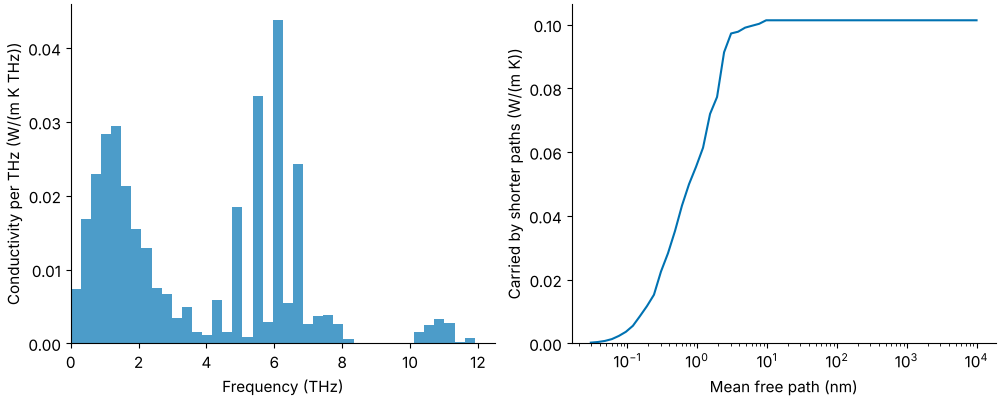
Which phonons of S4 carry the particle part of the conductivity at 300 K, by frequency (left) and accumulated over mean free path (right). Half of it comes from under 3.1 THz, and half from paths shorter than 0.78 nm.

Walls a distance L apart add a rate of about v/L to each mode. This is the mean conductivity with them, taking the terms between branches as unchanged, beside that of an isotopically pure crystal.

| T (K) | Large crystal | L = 10 nm | L = 30 nm | L = 100 nm | L = 1,000 nm | No isotopes |
| --- | --- | --- | --- | --- | --- | --- |
| 100 | 0.507 | 0.448 | 0.480 | 0.497 | 0.506 | 0.508 |
| 300 | 0.445 | 0.435 | 0.441 | 0.444 | 0.445 | 0.445 |
| 600 | 0.377 | 0.374 | 0.376 | 0.377 | 0.377 | 0.377 |

#### Convergence

At 300 K, as means over directions in W/(m K):

| Run | Wave vectors | Range of the constants (Å) | As particles | Between branches | Total |
| --- | --- | --- | --- | --- | --- |
| Main | 630 | 6.50 | 0.101 | 0.344 | 0.445 |
| Coarser mesh | 200 | 6.50 | 0.110 | 0.324 | 0.434 |
| Coarser mesh and shorter range | 200 | 5.33 | 0.124 | 0.323 | 0.448 |

The potential was tested against r²SCAN+rVV10 (with 2 of the cell's spins up and 2 down, and U = 1.90 eV on Mn, from the calculation of U) in a cell of 28 atoms of S4, at rest and with every atom moved at random by about 0.06 Å along each axis, one way and then the opposite way. The part of the forces that changes sign is harmonic, and the part that keeps its sign is anharmonic.

| Part | DFT's rms force (eV/Å) | The potential's over DFT's, by least squares | Rms miss |
| --- | --- | --- | --- |
| Harmonic | 0.2929 | 0.97 | 10% |
| Anharmonic | 0.0602 | 0.98 | 11% |

The runs' differences give an error bar on the mean at 300 K. Where the finer mesh gives more, what a mesh misses is taken to go as its spacing. The particle part goes as the harmonic constants to the power 3.5, over the square of the cubic ones, and the coherence roughly as the root of the harmonic ones. Scaling each set to match DFT's forces gives the last two rows.

| Source | Arithmetic | Change (W/(m K)) |
| --- | --- | --- |
| Mesh, carried on to an endless one | (0.445 − 0.434)/(∛(630/200) − 1) | 0.024 |
| Range of the constants | 0.448 − 0.434 | 0.014 |
| The potential against DFT, in the particle part | 0.101 × (0.98²/0.97^3.5 − 1) | 0.007 |
| The potential against DFT, in the coherence | 0.344 × (1/√0.97 − 1) | 0.005 |

The root of the sum of their squares is 0.029 W/(m K).

A finite mesh misses the longest sound waves, and relaxation times treat collisions that keep the crystal momentum as if they resisted the flow. Both tend to make the value too low, and leaving out four-phonon scattering and defects makes it too high.

### The polymorph's values

At 300 K the mean is 0.45 ± 0.03 W/(m K). That bar is the mean's alone, and covers the mesh and the range of the third-order constants, and the potential's difference from DFT. It doesn't cover the harmonic supercell's size, four-phonon scattering, the shift of frequencies with temperature or defects, which may matter more.

At 300 K S4 conducts 0.692, 0.399 and 0.240 W/(m K) along its conventional axes a, b and c. Half of its particle part comes from mean free paths under 0.78 nm, and grains of 30 nm would bring the mean down to 0.441 W/(m K).

In S4 the modes' widths at 300 K average 23% of their frequencies, counting none as over 100%, and modes wider than their frequency hold 3.1% of the heat capacity. The theory takes the widths to be small, so the value is far rougher than its bar. With the force constants interpolated between the supercell's own wave vectors, S4 has imaginary modes down to 0.67i THz, which are left out of any sum that meets them. At q = (−1/4, 1/12, 1/12) in the conventional cell's reciprocal axes, interpolation gives 0.67i THz, and a supercell that holds that wave vector gives 0.46i THz. So the structure may distort when cold, and values that hang on the lowest modes are unsure. The potential has no spins, so magnetic order, its heat capacity and its coupling to the lattice are left out. In S4 58% of the rms force at 300 K isn't harmonic, so its values at that temperature and above are rough. No separate long-range electric term is added to the phonons, so the splitting of longitudinal from transverse optical modes is missing at Γ and rough near it. The values are for a perfect crystal, and assume that the phase survives at each temperature.

These values are the first run's, whose Lorentzian lines overstate the terms between branches. Those of the later run, with no mesh and with damped oscillators, replace them.

Further known sources of error: the Lorentzian lines, which overstate the terms between branches.

## Powder patterns and thermal motion of polymorph S4

DFT here is VASP in r²SCAN+rVV10.

The phonons here are calculated in the learned interatomic potential that was used for the structure search.

A powder pattern is how a laboratory would recognise the phase. The lines' places follow from the cell by Bragg's law, λ = 2d sin θ, and their strengths from the structure factor F = Σ f·exp(−2π² g·U·g)·exp(2πi g·r), summed over the atoms. Here g is the reciprocal vector of length 1/d, r an atom's place, U its tensor of mean square displacements, and f its scattering strength. For X-rays f starts at the atomic number and falls with sin θ/λ, and for neutrons it's a fixed length, which doesn't grow with the atomic number. Both come from standard tables for neutral, natural atoms. The wavelength is set to λ = 1.5406 Å (copper Kα₁) throughout.

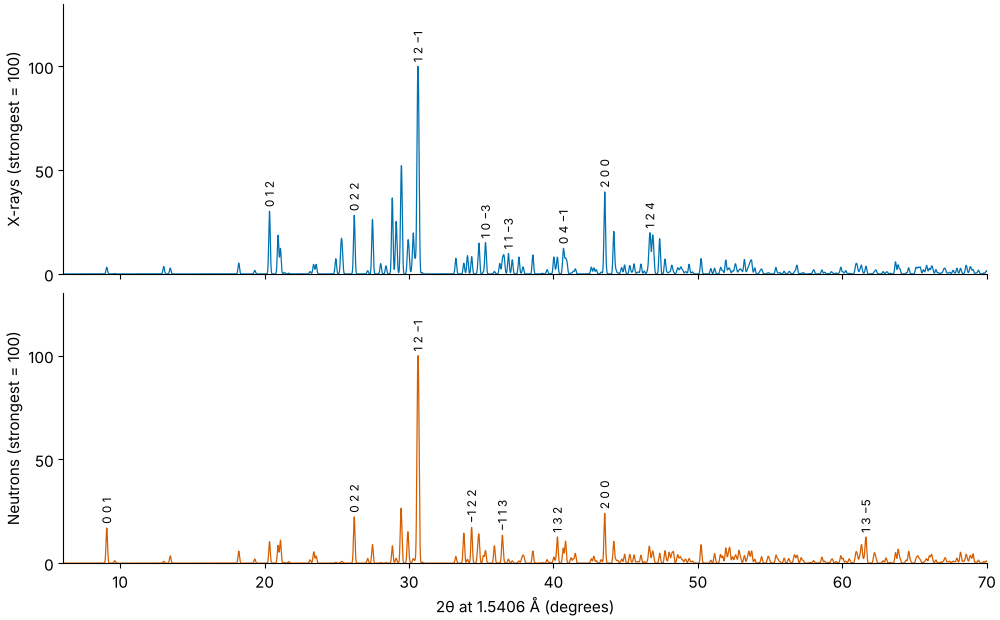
The calculated powder pattern of S4, for X-rays (top) and neutrons (bottom). Lines are given a full width of 0.12°, and some strong peaks are labelled, in the conventional cell of S4, by the reflection that adds the most at their top.

### Polymorph S4

DFT's static cell, in P1, has a = 4.154, b = 9.184 and c = 9.739 Å, with α = 88.0°, β = 89.2° and γ = 89.5°. No thermal expansion could be calculated for it, so that cell is used, and a warm sample's lines would shift.

#### Thermal motion

An atom of mass m has U = Σ E·e·e*/(m·ω²), averaged over the mesh's wave vectors and summed over the branches, where E is a mode's energy with its zero-point part and e the atom's part of its eigenvector. These come from the learned potential's harmonic phonons, on a mesh of 18×8×8. A finite mesh misses a little of the longest waves' motion. At 300 K the distinct sites have the following, in Å², with B = 8π²U for the mean.

| Element and Wyckoff letter | x | y | z | Least U | Middle | Greatest | Mean U | B |
| --- | --- | --- | --- | --- | --- | --- | --- | --- |
| F a | 0.0031 | 0.7099 | 0.6129 | 0.0105 | 0.0161 | 0.0221 | 0.0162 | 1.28 |
| F a | 0.5036 | 0.8936 | 0.6469 | 0.0102 | 0.0164 | 0.0220 | 0.0162 | 1.28 |
| Mn a | 0.5050 | 0.6587 | 0.6190 | 0.0105 | 0.0150 | 0.0209 | 0.0155 | 1.22 |
| Mn a | 0.0036 | 0.9417 | 0.6487 | 0.0103 | 0.0152 | 0.0278 | 0.0178 | 1.40 |
| As a | 0.0132 | 0.5091 | 0.3526 | 0.0134 | 0.0152 | 0.0194 | 0.0160 | 1.26 |
| As a | 0.4821 | 0.1631 | 0.2285 | 0.0144 | 0.0264 | 0.0571 | 0.0326 | 2.58 |
| Te a | 0.4529 | 0.3520 | 0.5404 | 0.0135 | 0.0167 | 0.0900 | 0.0400 | 3.16 |
| Te a | 0.0203 | 0.9712 | 0.3476 | 0.0115 | 0.0145 | 0.0175 | 0.0145 | 1.15 |
| Te a | 0.0255 | 0.3617 | 0.1307 | 0.0128 | 0.0163 | 0.0182 | 0.0158 | 1.25 |
| Te a | 0.5229 | 0.5994 | 0.9042 | 0.0137 | 0.0171 | 0.0230 | 0.0179 | 1.42 |
| Te a | 0.0014 | 0.8202 | 0.9483 | 0.0123 | 0.0179 | 0.0279 | 0.0194 | 1.53 |
| Te a | 0.5103 | 0.0693 | 0.9720 | 0.0145 | 0.0153 | 0.0219 | 0.0172 | 1.36 |
| Te a | 0.9770 | 0.2372 | 0.7320 | 0.0132 | 0.0191 | 0.0362 | 0.0228 | 1.80 |
| Te a | 0.4765 | 0.7146 | 0.3188 | 0.0142 | 0.0148 | 0.0727 | 0.0339 | 2.67 |

| T (K) | Mean U of F | Mean U of Mn | Mean U of As | Mean U of Te |
| --- | --- | --- | --- | --- |
| 0 | 0.0043 | 0.0026 | 0.0024 | 0.0019 |
| 100 | 0.0069 | 0.0061 | 0.0085 | 0.0078 |
| 200 | 0.0113 | 0.0113 | 0.0164 | 0.0152 |
| 300 | 0.0162 | 0.0166 | 0.0243 | 0.0227 |
| 400 | 0.0212 | 0.0220 | 0.0323 | 0.0302 |
| 600 | 0.0314 | 0.0329 | 0.0484 | 0.0452 |
| 900 | 0.0468 | 0.0492 | 0.0725 | 0.0678 |

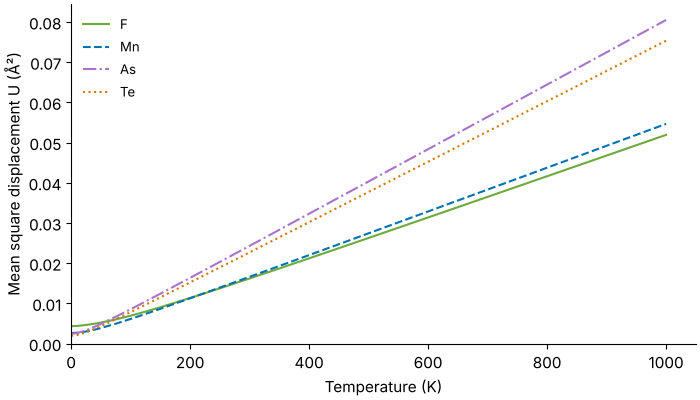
The harmonic mean square displacement along one direction in S4, averaged over directions and over each element's atoms. What remains at 0 K is zero-point motion.

#### The strongest X-ray line, worked through

For 1 2 −1, d = 2.9204 Å, so 2θ = 30.59° and sin θ/λ = 0.1712 per Å. Each element's sum is over its atoms in the calculated cell of 14, and holds their phases and thermal factors.

| Element | f (electrons) | Sum, real part | Imaginary part |
| --- | --- | --- | --- |
| F | 7.21 | −0.242 | −1.658 |
| Mn | 20.00 | 0.350 | 1.888 |
| As | 27.39 | −1.189 | −1.294 |
| Te | 43.45 | −3.523 | −6.019 |

Adding f times each sum gives |F| = 325.6 electrons. The line's strength is |F|² times the number of equivalent reflections, 2, times the Lorentz and polarisation factor (1 + cos²2θ)/(sin²θ·cos θ) = 25.9. Neutrons have the same form without the factor 1 + cos²2θ.

#### Lines

From 2θ = 3.1° to 70°, 238 distinct reflections reach 1% of the strongest for X-rays or for neutrons. These are the 150 strongest. Reflections that overlap are listed apart.

| h k l | d (Å) | 2θ (°) | Equivalents | X-ray F (electrons) | X-ray strength (strongest = 100) | Neutron F (fm) | Neutron strength (strongest = 100) |
| --- | --- | --- | --- | --- | --- | --- | --- |
| 0 0 1 | 9.7322 | 9.08 | 2 | 19.9 | 4.6 | 10.2 | 24.7 |
| 0 1 1 | 6.7946 | 13.02 | 2 | 30.4 | 5.1 | 3.3 | 1.3 |
| 0 1 −1 | 6.5659 | 13.47 | 2 | 27.9 | 4.0 | 6.9 | 5.1 |
| 0 0 2 | 4.8661 | 18.22 | 2 | 51.7 | 7.5 | 12.0 | 8.5 |
| 0 2 0 | 4.5892 | 19.33 | 2 | 31.4 | 2.4 | 7.4 | 3.0 |
| 0 1 2 | 4.3616 | 20.34 | 2 | 139.1 | 43.1 | 17.7 | 15.1 |
| 0 1 −2 | 4.2395 | 20.94 | 2 | 112.4 | 26.5 | 16.5 | 12.4 |
| 0 2 1 | 4.2069 | 21.10 | 2 | 91.9 | 17.4 | 18.9 | 16.1 |
| 1 0 −1 | 3.8022 | 23.38 | 2 | 43.1 | 3.1 | 5.2 | 1.0 |
| 1 1 0 | 3.7966 | 23.41 | 2 | 47.9 | 3.8 | 14.0 | 7.1 |
| 1 −1 0 | 3.7712 | 23.57 | 2 | 63.3 | 6.6 | 11.7 | 5.0 |
| 1 1 1 | 3.5685 | 24.93 | 2 | 84.9 | 10.5 | 4.2 | 0.6 |
| −1 1 1 | 3.5192 | 25.29 | 2 | 88.2 | 11.0 | 4.3 | 0.6 |
| 1 −1 1 | 3.5136 | 25.33 | 2 | 83.3 | 9.8 | 2.5 | 0.2 |
| 1 1 −1 | 3.5062 | 25.38 | 2 | 91.7 | 11.8 | 5.5 | 1.0 |
| 0 2 2 | 3.3973 | 26.21 | 2 | 175.4 | 40.3 | 33.2 | 32.5 |
| 0 2 −2 | 3.2829 | 27.14 | 2 | 42.5 | 2.2 | 10.9 | 3.3 |
| 0 0 3 | 3.2441 | 27.47 | 2 | 177.8 | 37.5 | 22.1 | 13.1 |
| 1 0 2 | 3.1794 | 28.04 | 2 | 79.1 | 7.1 | 3.8 | 0.4 |
| 1 0 −2 | 3.1390 | 28.41 | 2 | 70.9 | 5.5 | 3.3 | 0.3 |
| 1 2 0 | 3.0932 | 28.84 | 2 | 183.7 | 36.1 | 9.2 | 2.1 |
| 0 1 3 | 3.0921 | 28.85 | 2 | 123.7 | 16.4 | 20.3 | 10.1 |
| 1 −2 0 | 3.0658 | 29.10 | 2 | 174.0 | 31.8 | 11.4 | 3.1 |
| 0 3 0 | 3.0595 | 29.17 | 2 | 88.7 | 8.2 | 4.3 | 0.5 |
| 1 1 2 | 3.0318 | 29.44 | 2 | 175.8 | 31.6 | 35.6 | 30.0 |
| 0 1 −3 | 3.0262 | 29.49 | 2 | 228.9 | 53.4 | 23.8 | 13.4 |
| −1 1 2 | 2.9842 | 29.92 | 2 | 133.7 | 17.7 | 30.4 | 21.2 |
| 1 −1 2 | 2.9774 | 29.99 | 2 | 75.0 | 5.5 | 5.9 | 0.8 |
| 1 2 1 | 2.9761 | 30.00 | 2 | 89.5 | 7.9 | 9.2 | 1.9 |
| 1 1 −2 | 2.9563 | 30.21 | 2 | 60.0 | 3.5 | 3.4 | 0.3 |
| 0 3 1 | 2.9477 | 30.30 | 2 | 167.9 | 27.1 | 11.6 | 3.0 |
| −1 2 1 | 2.9354 | 30.43 | 2 | 97.2 | 9.0 | 8.6 | 1.7 |
| 1 2 −1 | 2.9204 | 30.59 | 2 | 325.6 | 100.0 | 67.4 | 100.0 |
| 1 −2 1 | 2.9130 | 30.67 | 2 | 315.1 | 93.1 | 66.8 | 97.7 |
| 0 2 3 | 2.6929 | 33.24 | 2 | 116.9 | 10.8 | 15.7 | 4.7 |
| 1 2 2 | 2.6500 | 33.80 | 2 | 98.4 | 7.4 | 34.0 | 21.1 |
| 0 3 2 | 2.6311 | 34.05 | 2 | 129.6 | 12.6 | 12.2 | 2.7 |
| −1 2 2 | 2.6097 | 34.34 | 2 | 120.7 | 10.7 | 37.5 | 25.0 |
| 1 −2 2 | 2.5784 | 34.77 | 2 | 58.0 | 2.4 | 22.7 | 8.9 |
| 1 0 3 | 2.5728 | 34.84 | 2 | 167.1 | 19.9 | 21.8 | 8.2 |
| 1 2 −2 | 2.5726 | 34.85 | 2 | 26.7 | 0.5 | 23.0 | 9.1 |
| 0 3 −2 | 2.5510 | 35.15 | 2 | 42.9 | 1.3 | 17.6 | 5.3 |
| 1 0 −3 | 2.5407 | 35.30 | 2 | 176.4 | 21.5 | 22.8 | 8.8 |
| 1 1 3 | 2.4986 | 35.91 | 2 | 51.3 | 1.7 | 27.3 | 12.2 |
| 1 3 0 | 2.4738 | 36.28 | 2 | 104.8 | 7.2 | 4.4 | 0.3 |
| −1 1 3 | 2.4622 | 36.46 | 2 | 115.1 | 8.5 | 34.9 | 19.4 |
| 1 −1 3 | 2.4565 | 36.55 | 2 | 110.9 | 7.9 | 8.0 | 1.0 |
| 1 −3 0 | 2.4528 | 36.61 | 2 | 99.7 | 6.3 | 3.3 | 0.2 |
| 1 1 −3 | 2.4353 | 36.88 | 2 | 139.3 | 12.2 | 12.4 | 2.4 |
| 1 3 1 | 2.4181 | 37.15 | 2 | 125.7 | 9.8 | 10.3 | 1.6 |
| −1 3 1 | 2.3897 | 37.61 | 2 | 138.9 | 11.6 | 10.2 | 1.6 |
| 1 3 −1 | 2.3776 | 37.81 | 2 | 28.9 | 0.5 | 14.3 | 3.1 |
| 0 1 4 | 2.3721 | 37.90 | 2 | 89.0 | 4.7 | 17.1 | 4.3 |
| 0 1 −4 | 2.3321 | 38.57 | 2 | 151.8 | 13.1 | 24.5 | 8.6 |
| 1 2 3 | 2.2762 | 39.56 | 2 | 74.5 | 3.0 | 13.4 | 2.5 |
| 0 4 1 | 2.2507 | 40.03 | 2 | 148.4 | 11.5 | 17.8 | 4.3 |
| 1 3 2 | 2.2375 | 40.27 | 2 | 148.0 | 11.3 | 37.1 | 18.3 |
| 0 4 −1 | 2.2165 | 40.67 | 2 | 154.2 | 12.0 | 28.1 | 10.3 |
| 1 −2 3 | 2.2135 | 40.73 | 2 | 127.8 | 8.2 | 3.5 | 0.2 |
| −1 3 2 | 2.2080 | 40.84 | 2 | 132.4 | 8.8 | 34.5 | 15.4 |
| 1 2 −3 | 2.2029 | 40.93 | 2 | 122.2 | 7.4 | 3.5 | 0.2 |
| 0 3 −3 | 2.1886 | 41.21 | 2 | 36.1 | 0.6 | 17.1 | 3.7 |
| 1 3 −2 | 2.1743 | 41.50 | 2 | 47.4 | 1.1 | 15.6 | 3.1 |
| 1 −3 2 | 2.1730 | 41.52 | 2 | 71.8 | 2.5 | 17.8 | 4.0 |
| 0 2 −4 | 2.1198 | 42.62 | 2 | 101.5 | 4.7 | 16.0 | 3.1 |
| 1 0 4 | 2.1113 | 42.80 | 2 | 95.8 | 4.1 | 20.1 | 4.8 |
| 0 4 2 | 2.1035 | 42.96 | 2 | 81.0 | 2.9 | 12.0 | 1.7 |
| 2 0 0 | 2.0766 | 43.55 | 2 | 357.3 | 55.4 | 54.9 | 34.9 |
| 1 1 4 | 2.0731 | 43.62 | 2 | 81.5 | 2.9 | 6.3 | 0.5 |
| 0 4 −2 | 2.0485 | 44.18 | 2 | 253.7 | 27.0 | 36.5 | 15.1 |
| 1 1 −4 | 2.0247 | 44.72 | 2 | 95.6 | 3.7 | 15.0 | 2.5 |
| 1 4 0 | 2.0161 | 44.92 | 2 | 123.3 | 6.2 | 24.0 | 6.3 |
| 1 −4 0 | 2.0009 | 45.28 | 2 | 113.7 | 5.1 | 22.5 | 5.5 |
| 1 4 1 | 1.9886 | 45.58 | 2 | 133.1 | 6.9 | 23.2 | 5.7 |
| −1 4 1 | 1.9691 | 46.06 | 2 | 133.3 | 6.8 | 23.0 | 5.5 |
| 0 0 5 | 1.9464 | 46.63 | 2 | 189.6 | 13.4 | 31.6 | 10.3 |
| 1 2 4 | 1.9435 | 46.70 | 2 | 245.4 | 22.3 | 19.7 | 4.0 |
| 1 −3 3 | 1.9381 | 46.84 | 2 | 181.8 | 12.2 | 18.7 | 3.6 |
| 0 3 4 | 1.9369 | 46.87 | 2 | 169.7 | 10.6 | 20.3 | 4.2 |
| 1 3 −3 | 1.9344 | 46.93 | 2 | 191.8 | 13.5 | 17.6 | 3.1 |
| −1 2 4 | 1.9183 | 47.35 | 2 | 241.1 | 20.9 | 19.1 | 3.7 |
| 0 1 5 | 1.9175 | 47.37 | 2 | 94.7 | 3.2 | 16.3 | 2.7 |
| 0 4 3 | 1.9044 | 47.72 | 2 | 168.4 | 10.0 | 29.0 | 8.3 |
| 1 −2 4 | 1.8935 | 48.01 | 2 | 54.5 | 1.0 | 27.1 | 7.2 |
| 1 4 2 | 1.8870 | 48.19 | 2 | 99.9 | 3.4 | 20.9 | 4.2 |
| 1 2 −4 | 1.8826 | 48.30 | 2 | 59.5 | 1.2 | 27.7 | 7.4 |
| 2 2 1 | 1.8724 | 48.59 | 2 | 74.9 | 1.9 | 18.7 | 3.4 |
| −1 4 2 | 1.8662 | 48.76 | 2 | 80.4 | 2.2 | 18.9 | 3.4 |
| −2 1 2 | 1.8635 | 48.83 | 2 | 105.6 | 3.7 | 15.4 | 2.3 |
| 0 4 −3 | 1.8438 | 49.39 | 2 | 142.7 | 6.6 | 18.5 | 3.2 |
| 0 5 1 | 1.8153 | 50.22 | 2 | 178.8 | 10.0 | 37.4 | 12.7 |
| 0 5 −1 | 1.7927 | 50.89 | 2 | 110.3 | 3.7 | 15.2 | 2.0 |
| 2 2 2 | 1.7843 | 51.15 | 2 | 114.3 | 3.9 | 27.6 | 6.7 |
| 1 0 5 | 1.7713 | 51.55 | 2 | 85.9 | 2.2 | 23.4 | 4.7 |
| 1 3 4 | 1.7662 | 51.71 | 2 | 88.9 | 2.3 | 23.9 | 5.0 |
| −2 2 2 | 1.7596 | 51.92 | 2 | 126.1 | 4.6 | 29.3 | 7.4 |
| 2 0 3 | 1.7593 | 51.93 | 2 | 126.7 | 4.7 | 18.2 | 2.8 |
| 1 0 −5 | 1.7538 | 52.11 | 2 | 76.2 | 1.7 | 21.1 | 3.8 |
| 1 1 5 | 1.7507 | 52.21 | 2 | 98.4 | 2.8 | 33.5 | 9.6 |
| −1 3 4 | 1.7448 | 52.40 | 2 | 83.9 | 2.0 | 23.0 | 4.5 |
| 2 0 −3 | 1.7388 | 52.59 | 2 | 140.3 | 5.6 | 22.3 | 4.2 |
| −1 1 5 | 1.7313 | 52.84 | 2 | 91.9 | 2.4 | 32.1 | 8.6 |
| 1 −1 5 | 1.7280 | 52.95 | 2 | 101.6 | 2.9 | 20.7 | 3.6 |
| 2 −1 3 | 1.7196 | 53.23 | 2 | 182.2 | 9.1 | 23.7 | 4.6 |
| 1 −3 4 | 1.7105 | 53.53 | 2 | 101.1 | 2.8 | 27.4 | 6.1 |
| 2 3 1 | 1.7077 | 53.62 | 2 | 157.1 | 6.7 | 16.8 | 2.3 |
| 2 1 −3 | 1.7050 | 53.72 | 2 | 146.5 | 5.8 | 18.0 | 2.6 |
| 1 3 −4 | 1.7047 | 53.73 | 2 | 91.0 | 2.2 | 26.4 | 5.7 |
| 0 4 4 | 1.6987 | 53.93 | 2 | 115.4 | 3.6 | 15.4 | 1.9 |
| 1 2 5 | 1.6723 | 54.86 | 2 | 50.0 | 0.6 | 21.6 | 3.7 |
| 2 2 3 | 1.6573 | 55.39 | 2 | 119.5 | 3.6 | 18.7 | 2.7 |
| −1 5 1 | 1.6565 | 55.42 | 2 | 61.9 | 1.0 | 20.0 | 3.1 |
| 0 4 −4 | 1.6415 | 55.97 | 2 | 53.0 | 0.7 | 19.8 | 3.0 |
| 1 2 −5 | 1.6236 | 56.65 | 2 | 36.7 | 0.3 | 20.9 | 3.3 |
| 0 5 3 | 1.6217 | 56.72 | 2 | 71.9 | 1.2 | 23.8 | 4.2 |
| −2 3 2 | 1.6185 | 56.84 | 2 | 135.6 | 4.4 | 17.9 | 2.4 |
| 0 3 −5 | 1.6173 | 56.89 | 2 | 94.0 | 2.1 | 22.2 | 3.7 |
| 2 1 −4 | 1.5431 | 59.89 | 2 | 146.0 | 4.5 | 27.2 | 5.1 |
| −1 3 5 | 1.5397 | 60.04 | 2 | 84.4 | 1.5 | 22.6 | 3.5 |
| 0 6 0 | 1.5297 | 60.47 | 2 | 46.3 | 0.4 | 20.5 | 2.8 |
| 2 4 −1 | 1.5197 | 60.91 | 2 | 120.2 | 2.9 | 25.5 | 4.3 |
| −2 4 1 | 1.5173 | 61.02 | 2 | 137.1 | 3.8 | 20.9 | 2.9 |
| 0 2 −6 | 1.5131 | 61.21 | 2 | 99.5 | 2.0 | 24.8 | 4.1 |
| 2 −4 1 | 1.5111 | 61.29 | 2 | 134.4 | 3.6 | 26.9 | 4.8 |
| 1 −3 5 | 1.5102 | 61.34 | 2 | 82.4 | 1.4 | 31.2 | 6.4 |
| 1 3 −5 | 1.5040 | 61.62 | 2 | 107.2 | 2.3 | 33.9 | 7.6 |
| 0 6 −1 | 1.5033 | 61.65 | 2 | 88.1 | 1.5 | 32.8 | 7.1 |
| −1 5 3 | 1.5033 | 61.65 | 2 | 84.8 | 1.4 | 21.2 | 2.9 |
| −1 1 6 | 1.4913 | 62.20 | 2 | 44.8 | 0.4 | 23.8 | 3.7 |
| 0 5 4 | 1.4902 | 62.25 | 2 | 74.5 | 1.1 | 23.8 | 3.7 |
| 0 6 2 | 1.4739 | 63.02 | 2 | 41.8 | 0.3 | 23.1 | 3.4 |
| 2 4 −2 | 1.4602 | 63.68 | 2 | 203.1 | 7.6 | 33.5 | 7.0 |
| 2 −4 2 | 1.4565 | 63.86 | 2 | 179.0 | 5.9 | 29.6 | 5.5 |
| 1 2 6 | 1.4563 | 63.87 | 2 | 39.9 | 0.3 | 25.9 | 4.2 |
| 0 3 6 | 1.4539 | 63.99 | 2 | 132.5 | 3.2 | 23.4 | 3.4 |
| 0 5 −4 | 1.4418 | 64.59 | 2 | 149.4 | 4.0 | 25.6 | 4.0 |
| −1 2 6 | 1.4417 | 64.59 | 2 | 38.8 | 0.3 | 25.7 | 4.0 |
| 1 6 1 | 1.4318 | 65.10 | 2 | 143.3 | 3.6 | 13.0 | 1.0 |
| 2 0 5 | 1.4294 | 65.22 | 2 | 137.0 | 3.3 | 26.5 | 4.2 |
| 2 3 4 | 1.4278 | 65.30 | 2 | 127.8 | 2.8 | 17.6 | 1.9 |
| 1 −2 6 | 1.4259 | 65.40 | 2 | 153.0 | 4.1 | 16.7 | 1.7 |
| −1 6 1 | 1.4218 | 65.61 | 2 | 129.0 | 2.9 | 10.5 | 0.7 |
| 1 2 −6 | 1.4175 | 65.83 | 2 | 174.4 | 5.2 | 21.2 | 2.7 |
| 2 4 3 | 1.4142 | 66.01 | 2 | 134.6 | 3.1 | 26.5 | 4.2 |
| 2 0 −5 | 1.4110 | 66.17 | 2 | 151.5 | 3.9 | 29.0 | 5.0 |
| −2 4 3 | 1.3932 | 67.13 | 2 | 117.3 | 2.3 | 23.0 | 3.1 |
| 2 5 1 | 1.3744 | 68.18 | 2 | 150.2 | 3.6 | 35.2 | 7.1 |
| 0 1 −7 | 1.3677 | 68.56 | 2 | 142.4 | 3.2 | 22.9 | 3.0 |
| 1 −6 2 | 1.3630 | 68.83 | 2 | 131.1 | 2.7 | 22.9 | 2.9 |
| −2 5 1 | 1.3591 | 69.05 | 2 | 128.1 | 2.5 | 31.6 | 5.6 |

### Limits

As a test, six supercells were drawn from the harmonic phonons' own distribution of displacements, with zero-point motion. This is the rms force that the harmonic constants miss in them, as a share of the whole, at the first of 100, 300 and 600 K where it passes 40%. A large share need not shift an element's mean frequency much.

| T (K) | All atoms of S4 | F | Mn | As | Te |
| --- | --- | --- | --- | --- | --- |
| 300 | 58% | 40% | 40% | 70% | 60% |

Texture, absorption, anomalous scattering and diffuse scattering are left out. No thermal expansion could be calculated for S4, so its cell is the static one, and a warm sample's lines would shift. The neutron pattern is the nuclei's alone, with no magnetic lines. With the force constants interpolated between the supercell's own wave vectors, S4 has imaginary modes down to 0.67i THz, which are left out of any sum that meets them. At q = (−1/4, 1/12, 1/12) in the conventional cell's reciprocal axes, interpolation gives 0.67i THz, and a supercell that holds that wave vector gives 0.46i THz. So the structure may distort when cold, and values that hang on the lowest modes are unsure. In S4 58% of the rms force at 300 K isn't harmonic, so its values at that temperature and above are rough. No separate long-range electric term is added to the phonons, so the splitting of longitudinal from transverse optical modes is missing at Γ and rough near it. Fluorescence from Mn would raise the background at this wavelength (copper Kα₁).

## Local structure and the atoms' vibrations of polymorph S4

The phonons here are calculated in the learned interatomic potential that was used for the structure search.

Total scattering and X-ray absorption fine structure see distances between atoms, blurred by vibration. Neighbours tend to move together, so the blur is less than their separate motions would give. For two atoms joined by the unit vector d, the mean square relative displacement is σ² = d·U₁·d + d·U₂·d − 2⟨(d·u₁)(d·u₂)⟩, where U is an atom's own mean square displacement and the last term is summed over all the phonons with their phases.

### Polymorph S4

The phonons are the learned potential's, from a supercell of 210 atoms and a mesh of 18×8×8 wave vectors. Distances are those of its static structure, with no thermal expansion.

#### Near contacts

Each row is a set of contacts that symmetry makes equal, in the first shell of its two elements. Two elements are listed if their shortest distance is within 1.25 times the larger of their nearest-neighbour distances. A shell ends at the widest gap in their distances that begins within 1.35 times the shortest. σ² is in Å². The last column is the share of the two atoms' separate motion at 300 K that their moving together removes.

| Pair | Length (Å) | In the primitive cell | σ² at 20 K | σ² at 100 K | σ² at 200 K | σ² at 300 K | σ² at 450 K | σ² at 600 K | Correlation |
| --- | --- | --- | --- | --- | --- | --- | --- | --- | --- |
| Mn–F | 2.108 | 1 | 0.0037 | 0.0040 | 0.0050 | 0.0065 | 0.0090 | 0.0117 | 69% |
| Mn–F | 2.115 | 1 | 0.0038 | 0.0041 | 0.0052 | 0.0067 | 0.0093 | 0.0120 | 69% |
| Mn–F | 2.116 | 1 | 0.0038 | 0.0041 | 0.0052 | 0.0068 | 0.0094 | 0.0122 | 67% |
| Mn–F | 2.122 | 1 | 0.0038 | 0.0042 | 0.0054 | 0.0070 | 0.0097 | 0.0126 | 68% |
| Mn–F | 2.174 | 1 | 0.0047 | 0.0053 | 0.0072 | 0.0097 | 0.0137 | 0.0179 | 70% |
| Mn–F | 2.184 | 1 | 0.0049 | 0.0054 | 0.0074 | 0.0099 | 0.0141 | 0.0185 | 69% |
| As–F | 3.205 | 1 | 0.0064 | 0.0095 | 0.0156 | 0.0224 | 0.0328 | 0.0434 | 31% |
| Mn–Te | 2.828 | 1 | 0.0029 | 0.0037 | 0.0060 | 0.0085 | 0.0125 | 0.0166 | 79% |
| Mn–Te | 2.878 | 1 | 0.0029 | 0.0042 | 0.0071 | 0.0102 | 0.0150 | 0.0199 | 64% |
| Mn–Te | 2.939 | 1 | 0.0038 | 0.0059 | 0.0104 | 0.0152 | 0.0225 | 0.0298 | 65% |
| Mn–Te | 2.963 | 1 | 0.0033 | 0.0051 | 0.0087 | 0.0126 | 0.0186 | 0.0247 | 57% |
| Mn–Te | 2.981 | 1 | 0.0034 | 0.0055 | 0.0095 | 0.0138 | 0.0204 | 0.0270 | 61% |
| Mn–Te | 3.099 | 1 | 0.0046 | 0.0085 | 0.0155 | 0.0229 | 0.0340 | 0.0452 | 44% |
| Te–As | 2.587 | 1 | 0.0017 | 0.0019 | 0.0028 | 0.0039 | 0.0056 | 0.0074 | 88% |
| Te–As | 2.655 | 1 | 0.0019 | 0.0023 | 0.0034 | 0.0048 | 0.0070 | 0.0092 | 87% |
| Te–As | 2.689 | 1 | 0.0022 | 0.0028 | 0.0044 | 0.0062 | 0.0091 | 0.0120 | 78% |
| Te–As | 2.745 | 1 | 0.0030 | 0.0055 | 0.0099 | 0.0145 | 0.0215 | 0.0285 | 65% |
| Te–As | 2.766 | 1 | 0.0045 | 0.0121 | 0.0231 | 0.0343 | 0.0511 | 0.0681 | 50% |
| Te–As | 2.914 | 1 | 0.0070 | 0.0238 | 0.0465 | 0.0693 | 0.1038 | 0.1383 | 18% |
| Te–As | 2.916 | 1 | 0.0074 | 0.0255 | 0.0499 | 0.0745 | 0.1115 | 0.1486 | 29% |
| Te–As | 3.027 | 1 | 0.0045 | 0.0106 | 0.0200 | 0.0297 | 0.0442 | 0.0589 | 21% |
| Te–As | 3.055 | 1 | 0.0061 | 0.0183 | 0.0353 | 0.0527 | 0.0787 | 0.1049 | 23% |
| Te–As | 3.262 | 1 | 0.0036 | 0.0073 | 0.0133 | 0.0197 | 0.0293 | 0.0389 | 42% |
| Te–Te | 2.864 | 1 | 0.0023 | 0.0042 | 0.0074 | 0.0109 | 0.0162 | 0.0215 | 76% |
| Te–Te | 2.875 | 1 | 0.0022 | 0.0035 | 0.0062 | 0.0090 | 0.0133 | 0.0177 | 74% |
| Te–Te | 2.981 | 1 | 0.0028 | 0.0056 | 0.0104 | 0.0153 | 0.0228 | 0.0303 | 67% |
| Te–Te | 3.004 | 1 | 0.0069 | 0.0253 | 0.0498 | 0.0744 | 0.1115 | 0.1486 | 10% |
| Te–Te | 3.031 | 1 | 0.0044 | 0.0131 | 0.0252 | 0.0376 | 0.0562 | 0.0748 | 67% |
| Te–Te | 3.031 | 1 | 0.0030 | 0.0064 | 0.0119 | 0.0176 | 0.0262 | 0.0348 | 60% |
| Te–Te | 3.135 | 1 | 0.0030 | 0.0064 | 0.0118 | 0.0175 | 0.0261 | 0.0347 | 50% |
| Te–Te | 3.317 | 1 | 0.0030 | 0.0059 | 0.0109 | 0.0162 | 0.0241 | 0.0320 | 45% |
| Te–Te | 3.323 | 1 | 0.0043 | 0.0118 | 0.0228 | 0.0339 | 0.0506 | 0.0674 | 25% |

Where a shell is narrow, a measurement sees its thermal σ² and the static variance of its lengths added together. By kind, and split at any gap of over 0.2 Å, these are:

| Pair | Contacts in the primitive cell | Mean length (Å) | Static variance (Å²) | Thermal σ² at 20 K (Å²) | At 300 K | Range of lengths (Å) | Range of σ² at 300 K |
| --- | --- | --- | --- | --- | --- | --- | --- |
| Mn–F | 6 | 2.136 | 0.0009 | 0.0041 | 0.0078 | 2.108 to 2.184 | 0.0065 to 0.0099 |
| As–F | 1 | 3.205 | 0.0000 | 0.0064 | 0.0224 | 3.205 to 3.205 | 0.0224 to 0.0224 |
| Mn–Te | 6 | 2.948 | 0.0072 | 0.0035 | 0.0139 | 2.828 to 3.099 | 0.0085 to 0.0229 |
| Te–As from 2.59 Å | 9 | 2.817 | 0.0248 | 0.0043 | 0.0322 | 2.587 to 3.055 | 0.0039 to 0.0745 |
| Te–As from 3.26 Å | 1 | 3.262 | 0.0000 | 0.0036 | 0.0197 | 3.262 to 3.262 | 0.0197 to 0.0197 |
| Te–Te | 9 | 3.062 | 0.0249 | 0.0036 | 0.0258 | 2.864 to 3.323 | 0.0090 to 0.0744 |

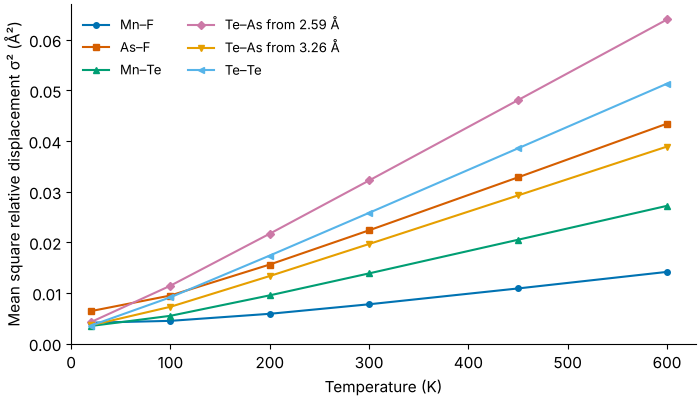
The mean σ² of each kind of near contact in S4. A stiff bond has a small value that rises slowly.

#### Pair distribution

Every pair within 13.5 Å adds a Gaussian of variance σ² at its distance. With ρᵢⱼ(r) the pairs of two elements per Å and per atom, each counted from both of its atoms, ρ the atoms per Å³ and w an element's weight, G(r) = Σ wᵢ·wⱼ·ρᵢⱼ(r)/(⟨w⟩²·r) − 4πr·ρ. Here ρ = 1/25.987. For X-rays w is taken as the atomic number, and for neutrons it is the natural element's scattering length in pymatgen's table. That length is negative for Mn, whose pairs with the other elements give negative peaks. At 300 K, in 1/Å²:

| r (Å) | X-rays | neutrons |
| --- | --- | --- |
| 1.20 | −0.58 | −0.58 |
| 1.30 | −0.63 | −0.63 |
| 1.40 | −0.68 | −0.68 |
| 1.50 | −0.73 | −0.73 |
| 1.60 | −0.77 | −0.77 |
| 1.70 | −0.82 | −0.82 |
| 1.80 | −0.87 | −0.87 |
| 1.90 | −0.91 | −0.98 |
| 2.00 | −0.87 | −1.61 |
| 2.10 | −0.76 | −2.76 |
| 2.20 | −0.87 | −2.34 |
| 2.30 | −1.04 | −1.41 |
| 2.40 | −1.08 | −1.07 |
| 2.50 | −0.83 | −0.48 |
| 2.60 | −0.03 | 1.09 |
| 2.70 | 0.32 | 1.31 |
| 2.80 | 0.77 | 0.42 |
| 2.90 | 1.20 | −0.01 |
| 3.00 | 0.88 | −0.10 |
| 3.10 | 0.34 | 0.04 |
| 3.20 | −0.03 | 0.23 |
| 3.30 | −0.19 | 0.50 |
| 3.40 | −0.27 | 0.75 |
| 3.50 | −0.22 | 1.03 |
| 3.60 | −0.09 | 1.21 |
| 3.70 | −0.11 | 0.97 |
| 3.80 | −0.15 | 0.59 |
| 3.90 | 0.22 | 0.64 |
| 4.00 | 1.11 | 1.35 |
| 4.10 | 1.91 | 2.08 |
| 4.20 | 1.93 | 1.77 |
| 4.30 | 1.36 | 0.68 |
| 4.40 | 0.74 | −0.26 |
| 4.50 | 0.27 | −0.78 |
| 4.60 | −0.09 | −1.08 |
| 4.70 | −0.39 | −1.17 |
| 4.80 | −0.62 | −1.17 |
| 4.90 | −0.74 | −1.28 |
| 5.00 | −0.81 | −1.42 |
| 5.10 | −0.94 | −1.36 |
| 5.20 | −1.15 | −1.10 |
| 5.30 | −1.37 | −0.79 |
| 5.40 | −1.49 | −0.63 |
| 5.50 | −1.44 | −0.62 |
| 5.60 | −1.09 | −0.54 |
| 5.70 | −0.42 | −0.20 |
| 5.80 | 0.32 | 0.24 |
| 5.90 | 0.81 | 0.52 |
| 6.00 | 0.91 | 0.58 |
| 6.10 | 0.71 | 0.47 |
| 6.20 | 0.56 | 0.54 |
| 6.30 | 0.64 | 1.04 |
| 6.40 | 0.79 | 1.56 |
| 6.50 | 0.80 | 1.63 |
| 6.60 | 0.62 | 1.32 |
| 6.70 | 0.39 | 0.91 |
| 6.80 | 0.24 | 0.54 |
| 6.90 | 0.21 | 0.25 |
| 7.00 | 0.26 | 0.00 |
| 7.10 | 0.37 | −0.23 |
| 7.20 | 0.51 | −0.39 |
| 7.30 | 0.54 | −0.46 |
| 7.40 | 0.38 | −0.45 |
| 7.50 | 0.07 | −0.36 |
| 7.60 | −0.29 | −0.21 |
| 7.70 | −0.62 | −0.19 |
| 7.80 | −0.88 | −0.48 |
| 7.90 | −1.06 | −1.02 |
| 8.00 | −1.10 | −1.48 |

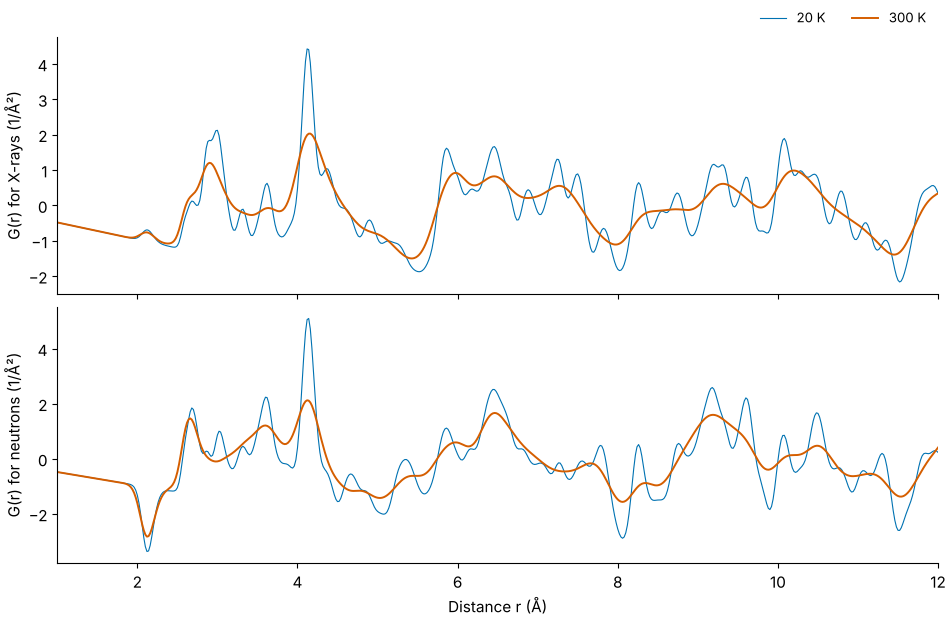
The reduced pair distribution function of S4 at 20 and 300 K, weighted for X-rays and for neutrons. The peaks' widths come from harmonic vibration alone, with no instrument's blur.

#### Kinetic energies and isotopes

An atom's kinetic energy K is half of its share of every mode's energy, and its mean force constant is its mass times its mean square angular frequency. K exceeds the classical 3kT/2 by an amount that, when hot, goes as the force constant over the mass, so among one element's sites the stiffest draws the heavy isotopes most. Modes too soft to count elsewhere are given their classical energy here. For a nominal isotope one unit heavier than the element's mean mass m, whether or not it has one, ln β = (K/kT − 3/2)/(m + 1), to first order in the mass. For the first site below at 300 K that is (44.020/25.852 − 1.5)/(19.00 + 1) = 10.14×10⁻³. Between two phases at equilibrium the difference of their 1000 ln β is the vibrational part of the fractionation, per thousand. In the heaviest elements the nucleus's size matters more.

| Element | Atoms | Nearest neighbour (Å) | K at 20 K (meV) | K at 300 K | K at 600 K | Force constant (N/m) | 1000 ln β at 300 K | At 600 K |
| --- | --- | --- | --- | --- | --- | --- | --- | --- |
| F | 1 | 2.115 | 23.697 | 44.020 | 80.253 | 82 | 10.14 | 2.61 |
| F | 1 | 2.108 | 23.227 | 43.912 | 80.200 | 80 | 9.93 | 2.56 |
| Mn | 1 | 2.115 | 15.034 | 41.023 | 78.695 | 100 | 1.55 | 0.39 |
| Mn | 1 | 2.108 | 14.382 | 40.937 | 78.653 | 96 | 1.49 | 0.38 |
| As | 1 | 2.587 | 13.430 | 40.533 | 78.442 | 106 | 0.89 | 0.23 |
| As | 1 | 2.655 | 11.455 | 40.116 | 78.230 | 80 | 0.68 | 0.17 |
| Te | 1 | 2.864 | 8.300 | 39.467 | 77.902 | 70 | 0.21 | 0.05 |
| Te | 1 | 2.766 | 8.720 | 39.501 | 77.919 | 74 | 0.22 | 0.05 |
| Te | 1 | 2.587 | 9.256 | 39.682 | 78.011 | 92 | 0.27 | 0.07 |
| Te | 1 | 2.828 | 8.796 | 39.540 | 77.939 | 78 | 0.23 | 0.06 |
| Te | 1 | 2.875 | 8.707 | 39.519 | 77.928 | 75 | 0.22 | 0.06 |
| Te | 1 | 2.655 | 9.007 | 39.593 | 77.966 | 83 | 0.25 | 0.06 |
| Te | 1 | 2.864 | 8.301 | 39.450 | 77.894 | 68 | 0.20 | 0.05 |
| Te | 1 | 2.689 | 8.477 | 39.515 | 77.926 | 75 | 0.22 | 0.06 |

### Limits

As a test, six supercells were drawn from the harmonic phonons' own distribution of displacements, with zero-point motion. This is the rms force that the harmonic constants miss in them, as a share of the whole, at the first of 100, 300 and 600 K where it passes 40%. A large share need not shift an element's mean frequency much.

| T (K) | All atoms of S4 | F | Mn | As | Te |
| --- | --- | --- | --- | --- | --- |
| 300 | 58% | 40% | 40% | 70% | 60% |

The motion is harmonic, so the peaks are symmetric. These values have no error bar of their own. With the force constants interpolated between the supercell's own wave vectors, S4 has imaginary modes down to 0.67i THz, which are left out of any sum that meets them. At q = (−1/4, 1/12, 1/12) in the conventional cell's reciprocal axes, interpolation gives 0.67i THz, and a supercell that holds that wave vector gives 0.46i THz. So the structure may distort when cold, and values that hang on the lowest modes are unsure. The potential has no spins, so magnetic order, its heat capacity and its coupling to the lattice are left out. In S4 58% of the rms force at 300 K isn't harmonic, so its values at that temperature and above are rough. No separate long-range electric term is added to the phonons, so the splitting of longitudinal from transverse optical modes is missing at Γ and rough near it. A shell ends at the widest gap in its distances that begins within 1.35 times the shortest. For loose contacts a small change of structure can move that end far, so their counts and means can't be compared between polymorphs. The As–F contacts stop at 3.205 Å, and the next is at 4.623 Å.

## Carrier masses of MnAsTe4F (S4)

The bands are VASP's, in r²SCAN, with a Hubbard U where the polymorph has one.

The values are those of state S3, which stands for the polymorph.

### The bands

The cell, in Å, is the one relaxed in r²SCAN+rVV10, with 14 atoms. Tensors below are in its Cartesian frame, directions in square brackets are the nearest short multiples of its vectors, within 8°, and k-points are fractions of its reciprocal vectors.

```
    4.1537     0.0019     0.0111
    0.0822     9.1838    -0.0335
    0.1030     0.3697     9.7312
```

The density was found in r²SCAN+U without spin–orbit coupling, in VASP, with plane waves to 500 eV on a 6×3×3 mesh. rVV10, which serves the forces, is left out. U − J is 1.9 eV on Mn d, as fixed by matching HSE06's moment in this compound. The moments were started opposed, as in the lowest of the calculated orders that fit this cell, and the cell ended with 0.0 μB. That state is kept at every temperature.

VASP printed these iterations, with the energy, its change and the residuals:

```
       N       E                     dE             d eps       ncg     rms          rms(c)
DAV:   1     0.143033867645E+04    0.14303E+04   -0.51264E+04 15570   0.384E+03
DAV:   2     0.138951266440E+02   -0.14164E+04   -0.13334E+04 15320   0.141E+03
DAV:   3    -0.281473473176E+03   -0.29537E+03   -0.28289E+03 16340   0.345E+02
DAV:   4    -0.309184581495E+03   -0.27711E+02   -0.26856E+02 15380   0.989E+01
DAV:   5    -0.310527957440E+03   -0.13434E+01   -0.13098E+01 14270   0.228E+01
DAV:   6    -0.310682262715E+03   -0.15431E+00   -0.15258E+00 15320   0.886E+00    0.386E+01
DAV:   7    -0.278374939910E+03    0.32307E+02   -0.76705E+01 15940   0.105E+02    0.196E+01
DAV:   8    -0.279440153395E+03   -0.10652E+01   -0.50972E+00 16900   0.264E+01    0.139E+01
DAV:   9    -0.279540377759E+03   -0.10022E+00   -0.43271E+00 16320   0.308E+01    0.687E+00
DAV:  10    -0.279642644609E+03   -0.10227E+00   -0.71721E-01 16220   0.619E+00    0.557E+00
DAV:  11    -0.279692829846E+03   -0.50185E-01   -0.16066E-01 16300   0.463E+00    0.234E+00
DAV:  12    -0.279692188075E+03    0.64177E-03   -0.76217E-02 16180   0.356E+00    0.485E-01
DAV:  13    -0.279693877927E+03   -0.16899E-02   -0.18758E-02 15800   0.269E+00    0.238E-01
DAV:  14    -0.279694471517E+03   -0.59359E-03   -0.32863E-03 16110   0.605E-01    0.180E-01
DAV:  15    -0.279694347859E+03    0.12366E-03   -0.79027E-04 14810   0.805E-01    0.112E-01
DAV:  16    -0.279694267348E+03    0.80511E-04   -0.44576E-04 14220   0.447E-01    0.514E-02
DAV:  17    -0.279694208489E+03    0.58859E-04   -0.13751E-04  9870   0.349E-01    0.212E-02
DAV:  18    -0.279694210131E+03   -0.16420E-05   -0.22228E-05  6130   0.120E-01
   1 F= -.27969421E+03 E0= -.27969421E+03  d E =-.973542E-13  mag=    -0.0000
```

Transport needs the bands' slopes within a few kT of each edge, which a uniform mesh smooths over where a valley is narrow. So the levels were found on a 10×6×4 mesh, and its spacing was then halved, up to three times, wherever a band bends sharply near an edge. That gave 659 distinct k-points, 124 of them on the uniform mesh. 12 valence and 10 conduction levels come within 1.2 eV of the edges, and BoltzTraP2 fitted each by a Fourier series that reaches 203 Å in real space. The density, the levels and the fit took 1610 s on 60 CPUs (Intel Xeon).

These are the levels in eV that VASP returned at the 160 k-points that come nearest to either edge, with the nearest first. V1 is the highest valence level and C1 the lowest conduction level.

| k | V3 | V2 | V1 | C1 | C2 | C3 |
| --- | --- | --- | --- | --- | --- | --- |
| (0.2, 0.083, −0.25) | 4.8378 | 5.3074 | 5.3162 | 5.8191 | 5.8300 | 6.2948 |
| (0.2, 0.042, −0.312) | 4.9060 | 5.2990 | 5.3138 | 5.7950 | 5.8177 | 6.3103 |
| (0.225, 0.125, −0.25) | 4.7014 | 5.3089 | 5.3137 | 5.8151 | 5.8317 | 6.3246 |
| (0.2, 0.042, −0.25) | 4.8868 | 5.3065 | 5.3126 | 5.8084 | 5.8188 | 6.3026 |
| (0.175, 0, −0.25) | 4.9439 | 5.2979 | 5.3096 | 5.8493 | 5.8511 | 6.2189 |
| (0.225, 0.125, −0.312) | 4.6959 | 5.2922 | 5.3094 | 5.8195 | 5.8487 | 6.3415 |
| (0, 0, 0) | 4.7161 | 4.8357 | 4.8539 | 5.6010 | 5.6022 | 5.7038 |
| (0.2, 0.083, −0.188) | 4.8388 | 5.3038 | 5.3060 | 5.8277 | 5.8329 | 6.2856 |
| (0.05, −0.25, 0) | 4.8068 | 5.1336 | 5.1424 | 5.6024 | 5.6680 | 5.9758 |
| (0.25, 0.167, −0.312) | 4.6033 | 5.2898 | 5.3051 | 5.8476 | 5.8768 | 6.3678 |
| (0, 0.042, 0) | 4.6955 | 4.8574 | 4.8606 | 5.6072 | 5.6098 | 5.7109 |
| (0, 0.042, 0.062) | 4.7053 | 4.8383 | 4.8607 | 5.6076 | 5.6104 | 5.7132 |
| (0, 0, 0.062) | 4.7163 | 4.8294 | 4.8449 | 5.6083 | 5.6111 | 5.7160 |
| (0.175, 0, −0.312) | 4.9312 | 5.2801 | 5.2986 | 5.8635 | 5.8677 | 6.2378 |
| (0.175, 0.042, −0.188) | 4.9361 | 5.2918 | 5.2964 | 5.8451 | 5.8486 | 6.2242 |
| (0.2, 0.083, −0.312) | 4.8533 | 5.2761 | 5.2935 | 5.8297 | 5.8528 | 6.3068 |
| (0.175, 0.042, −0.25) | 4.9125 | 5.2799 | 5.2904 | 5.8649 | 5.8692 | 6.2373 |
| (0.15, −0.042, −0.188) | 5.0141 | 5.2762 | 5.2892 | 5.8711 | 5.8731 | 6.0942 |
| (0, 0.083, 0.062) | 4.6919 | 4.8777 | 4.8848 | 5.6191 | 5.6231 | 5.7251 |
| (0.275, 0.208, −0.375) | 4.6010 | 5.2593 | 5.2880 | 5.9037 | 5.9439 | 6.3329 |
| (0.25, 0.167, −0.25) | 4.6113 | 5.2855 | 5.2873 | 5.8473 | 5.8662 | 6.3569 |
| (0.15, −0.042, −0.25) | 4.9673 | 5.2686 | 5.2872 | 5.8887 | 5.8966 | 6.0970 |
| (0.225, 0.167, −0.25) | 4.6343 | 5.2812 | 5.2869 | 5.8607 | 5.8752 | 6.3258 |
| (0.225, 0.083, −0.25) | 4.7742 | 5.2853 | 5.2865 | 5.8042 | 5.8169 | 6.3320 |
| (0, 0.042, 0.125) | 4.7227 | 4.8072 | 4.8489 | 5.6212 | 5.6254 | 5.7400 |
| (0.175, −0.042, −0.312) | 4.9556 | 5.2723 | 5.2864 | 5.8505 | 5.8552 | 6.2148 |
| (0.1, 0.333, −0.125) | 4.6872 | 4.8643 | 4.9471 | 5.6222 | 5.6504 | 6.0534 |
| (0.2, 0.042, −0.375) | 4.9418 | 5.2639 | 5.2839 | 5.8004 | 5.8383 | 6.3194 |
| (0.2, 0.125, −0.188) | 4.7877 | 5.2826 | 5.2834 | 5.8479 | 5.8481 | 6.2719 |
| (0, 0.083, 0.125) | 4.7204 | 4.8426 | 4.8761 | 5.6246 | 5.6273 | 5.7435 |
| (0.15, −0.083, −0.25) | 4.9810 | 5.2656 | 5.2830 | 5.8685 | 5.8714 | 6.0879 |
| (0.275, 0.208, −0.312) | 4.6037 | 5.2710 | 5.2830 | 5.8824 | 5.9102 | 6.3514 |
| (0.25, 0.125, −0.312) | 4.6361 | 5.2784 | 5.2829 | 5.8072 | 5.8276 | 6.3699 |
| (0, 0.083, 0) | 4.6737 | 4.8810 | 4.9012 | 5.6250 | 5.6311 | 5.7316 |
| (0.1, 0.25, −0.25) | 4.7548 | 4.9244 | 4.9334 | 5.6258 | 5.6602 | 6.0265 |
| (0.225, 0.125, −0.188) | 4.7215 | 5.2806 | 5.2815 | 5.8427 | 5.8540 | 6.3077 |
| (0.025, 0.042, 0) | 4.7191 | 4.8294 | 4.8461 | 5.6264 | 5.6287 | 5.7758 |
| (0.175, −0.042, −0.25) | 4.9703 | 5.2726 | 5.2806 | 5.8535 | 5.8560 | 6.1942 |
| (0.2, 0, −0.312) | 4.9437 | 5.2742 | 5.2806 | 5.8004 | 5.8168 | 6.3124 |
| (0.05, −0.417, 0) | 4.9582 | 5.0725 | 5.1144 | 5.6281 | 5.6653 | 6.0610 |
| (0, 0, 0.125) | 4.7256 | 4.8166 | 4.8252 | 5.6288 | 5.6347 | 5.7510 |
| (0.2, 0.042, −0.188) | 4.8844 | 5.2758 | 5.2779 | 5.8428 | 5.8481 | 6.2958 |
| (0.25, 0.208, −0.25) | 4.5998 | 5.2721 | 5.2766 | 5.8839 | 5.9038 | 6.3612 |
| (0.175, 0.042, −0.125) | 4.9709 | 5.2732 | 5.2765 | 5.8383 | 5.8385 | 6.2127 |
| (0.2, 0, −0.375) | 4.9797 | 5.2612 | 5.2752 | 5.7834 | 5.8164 | 6.3189 |
| (0.075, −0.208, 0) | 4.7517 | 5.1373 | 5.1686 | 5.6331 | 5.7053 | 6.0078 |
| (0.15, −0.083, −0.312) | 4.9490 | 5.2486 | 5.2737 | 5.8754 | 5.8819 | 6.0960 |
| (0.175, 0, −0.375) | 4.9356 | 5.2497 | 5.2723 | 5.8801 | 5.8907 | 6.2576 |
| (0.2, 0.125, −0.25) | 4.7771 | 5.2645 | 5.2715 | 5.8603 | 5.8664 | 6.2866 |
| (0.025, −0.458, 0) | 4.9622 | 5.1511 | 5.2185 | 5.6363 | 5.6597 | 5.9812 |
| (0.175, −0.042, −0.375) | 4.9583 | 5.2506 | 5.2713 | 5.8574 | 5.8680 | 6.2365 |
| (0.15, −0.083, −0.188) | 5.0141 | 5.2585 | 5.2709 | 5.8602 | 5.8692 | 6.0950 |
| (0.025, −0.042, −0.125) | 4.7246 | 4.8461 | 4.8490 | 5.6370 | 5.6406 | 5.8267 |
| (0.025, 0.458, −0.125) | 4.9474 | 5.1517 | 5.1906 | 5.6388 | 5.6637 | 5.9612 |
| (0, 0.125, 0.125) | 4.7153 | 4.8866 | 4.9069 | 5.6395 | 5.6398 | 5.7608 |
| (0.025, 0, 0) | 4.7172 | 4.8198 | 4.8404 | 5.6397 | 5.6456 | 5.7504 |
| (0.275, 0.208, −0.438) | 4.6054 | 5.2252 | 5.2674 | 5.9340 | 5.9837 | 6.3100 |
| (0, 0.083, 0.188) | 4.7467 | 4.8031 | 4.8688 | 5.6407 | 5.6423 | 5.7817 |
| (0.225, 0.167, −0.312) | 4.6123 | 5.2489 | 5.2666 | 5.8871 | 5.9138 | 6.3404 |
| (0.3, 0.25, −0.375) | 4.6334 | 5.2440 | 5.2665 | 5.9236 | 5.9569 | 6.2500 |
| (0.175, 0.042, −0.312) | 4.9050 | 5.2495 | 5.2665 | 5.8917 | 5.8918 | 6.2527 |
| (0.2, −0.083, 0.25) | 4.8097 | 5.2660 | 5.2662 | 5.8559 | 5.8723 | 6.2613 |
| (0.1, 0.333, −0.25) | 4.6993 | 4.8483 | 4.8833 | 5.6427 | 5.6700 | 6.0176 |
| (0, 0.125, 0.188) | 4.7488 | 4.8476 | 4.8952 | 5.6433 | 5.6461 | 5.7898 |
| (0.2, 0.125, −0.125) | 4.8056 | 5.2615 | 5.2641 | 5.8527 | 5.8539 | 6.2597 |
| (0.275, 0.25, −0.312) | 4.5987 | 5.2482 | 5.2639 | 5.9258 | 5.9568 | 6.3337 |
| (0.225, −0.167, 0.25) | 4.6356 | 5.2582 | 5.2637 | 5.8662 | 5.8749 | 6.2611 |
| (0.025, −0.042, −0.062) | 4.7045 | 4.8482 | 4.8618 | 5.6444 | 5.6482 | 5.7750 |
| (0.2, 0.083, −0.125) | 4.8487 | 5.2594 | 5.2615 | 5.8557 | 5.8619 | 6.2781 |
| (0.225, −0.167, 0.188) | 4.6292 | 5.2536 | 5.2609 | 5.9026 | 5.9235 | 6.2292 |
| (0.225, 0.042, −0.375) | 4.8980 | 5.2520 | 5.2607 | 5.7401 | 5.7743 | 6.3539 |
| (0, 0.5, 0) | 4.9692 | 5.1806 | 5.2605 | 5.6728 | 5.6914 | 5.8616 |
| (0.025, 0.042, 0.062) | 4.7258 | 4.8210 | 4.8225 | 5.6472 | 5.6558 | 5.7442 |
| (0.2, −0.083, 0.312) | 4.8592 | 5.2469 | 5.2599 | 5.8320 | 5.8403 | 6.2789 |
| (0.125, −0.125, −0.25) | 4.9177 | 5.2307 | 5.2598 | 5.8851 | 5.8990 | 6.0806 |
| (0.275, 0.25, −0.375) | 4.5905 | 5.2276 | 5.2584 | 5.9561 | 5.9973 | 6.3075 |
| (0.2, 0, −0.25) | 4.9234 | 5.2567 | 5.2573 | 5.8363 | 5.8418 | 6.3044 |
| (0.3, 0.25, −0.438) | 4.6500 | 5.2192 | 5.2571 | 5.9358 | 5.9735 | 6.2357 |
| (0.15, 0, −0.25) | 4.9467 | 5.2419 | 5.2553 | 5.9025 | 5.9271 | 6.1203 |
| (0.2, −0.125, 0.188) | 4.7479 | 5.2486 | 5.2552 | 5.8912 | 5.9233 | 6.2228 |
| (0.25, −0.167, 0.25) | 4.5350 | 5.2484 | 5.2549 | 5.8772 | 5.8807 | 6.2865 |
| (0.2, −0.083, 0.188) | 4.7814 | 5.2536 | 5.2546 | 5.8917 | 5.9267 | 6.2450 |
| (0.175, 0.083, −0.125) | 4.9180 | 5.2503 | 5.2543 | 5.8416 | 5.8513 | 6.2232 |
| (0.225, 0.042, −0.312) | 4.8624 | 5.2508 | 5.2541 | 5.7708 | 5.7879 | 6.3490 |
| (0.25, −0.167, 0.312) | 4.5775 | 5.2494 | 5.2535 | 5.8472 | 5.8512 | 6.3091 |
| (0.175, 0.083, −0.188) | 4.8914 | 5.2521 | 5.2533 | 5.8598 | 5.8739 | 6.2323 |
| (0.25, −0.208, 0.25) | 4.5261 | 5.2445 | 5.2515 | 5.8997 | 5.9012 | 6.2787 |
| (0.025, 0.458, −0.062) | 4.9642 | 5.1419 | 5.1848 | 5.6562 | 5.6823 | 5.9561 |
| (0, 0.458, −0.062) | 4.9538 | 5.1831 | 5.2514 | 5.6826 | 5.6941 | 5.8662 |
| (0.25, 0.208, −0.188) | 4.6193 | 5.2491 | 5.2511 | 5.8879 | 5.9048 | 6.3438 |
| (0.125, −0.083, −0.25) | 4.9145 | 5.2198 | 5.2508 | 5.9376 | 5.9408 | 6.0530 |
| (0.175, −0.042, −0.188) | 5.0034 | 5.2443 | 5.2500 | 5.8686 | 5.8707 | 6.1780 |
| (0, 0.167, 0.25) | 4.7744 | 4.8556 | 4.9123 | 5.6577 | 5.6675 | 5.8353 |
| (0.125, −0.125, −0.125) | 4.9064 | 5.2298 | 5.2499 | 5.8265 | 5.8510 | 6.1403 |
| (0.1, 0.417, −0.125) | 4.6713 | 4.8748 | 4.9560 | 5.6579 | 5.6788 | 6.0175 |
| (0.2, −0.125, 0.25) | 4.7706 | 5.2493 | 5.2494 | 5.8616 | 5.8740 | 6.2446 |
| (0, 0.5, 0.062) | 4.9621 | 5.1690 | 5.2486 | 5.6820 | 5.6973 | 5.8660 |
| (0.15, −0.083, −0.375) | 4.9233 | 5.2161 | 5.2482 | 5.8814 | 5.8950 | 6.1170 |
| (0.3, 0.25, −0.312) | 4.6219 | 5.2405 | 5.2482 | 5.9134 | 5.9384 | 6.2792 |
| (0.3, 0.208, −0.438) | 4.6524 | 5.2178 | 5.2480 | 5.8969 | 5.9316 | 6.2546 |
| (0.2, 0.083, −0.375) | 4.8869 | 5.2278 | 5.2479 | 5.8507 | 5.8877 | 6.3208 |
| (0.275, 0.208, −0.25) | 4.6075 | 5.2477 | 5.2479 | 5.8859 | 5.9067 | 6.3645 |
| (0.275, 0.25, −0.25) | 4.6105 | 5.2448 | 5.2476 | 5.9084 | 5.9319 | 6.3528 |
| (0.225, −0.125, 0.188) | 4.6905 | 5.2469 | 5.2475 | 5.9013 | 5.9224 | 6.2505 |
| (0.25, 0.125, −0.25) | 4.6422 | 5.2418 | 5.2473 | 5.8393 | 5.8518 | 6.3597 |
| (0.025, 0.125, 0.125) | 4.7207 | 4.8609 | 4.8995 | 5.6605 | 5.6635 | 5.7898 |
| (0, 0.167, 0.125) | 4.7112 | 4.9270 | 4.9398 | 5.6611 | 5.6648 | 5.7892 |
| (0.025, 0.083, 0.125) | 4.7214 | 4.8188 | 4.8631 | 5.6611 | 5.6659 | 5.7635 |
| (0.025, −0.083, −0.125) | 4.7139 | 4.8752 | 4.8787 | 5.6612 | 5.6623 | 5.8158 |
| (0.2, 0, −0.438) | 5.0191 | 5.2308 | 5.2462 | 5.7827 | 5.8304 | 6.3238 |
| (0.025, 0.417, −0.125) | 4.9267 | 5.1463 | 5.1751 | 5.6622 | 5.7018 | 5.9367 |
| (0.175, −0.042, −0.438) | 4.9664 | 5.2213 | 5.2453 | 5.8681 | 5.8864 | 6.2548 |
| (0.2, −0.042, 0.312) | 4.8843 | 5.2385 | 5.2451 | 5.8414 | 5.8461 | 6.2922 |
| (0.025, 0, 0.062) | 4.7320 | 4.8028 | 4.8276 | 5.6632 | 5.6710 | 5.7302 |
| (0.3, 0.208, −0.375) | 4.6349 | 5.2305 | 5.2437 | 5.8930 | 5.9178 | 6.2815 |
| (0, 0.458, 0) | 4.9642 | 5.1735 | 5.2429 | 5.6840 | 5.6987 | 5.8718 |
| (0, 0.083, 0.25) | 4.7563 | 4.7781 | 4.8833 | 5.6650 | 5.6659 | 5.8299 |
| (0.225, −0.167, 0.312) | 4.6685 | 5.2286 | 5.2424 | 5.8497 | 5.8569 | 6.2953 |
| (0.225, −0.083, 0.312) | 4.8227 | 5.2415 | 5.2421 | 5.7975 | 5.8031 | 6.3107 |
| (0.175, 0, −0.438) | 4.9459 | 5.2203 | 5.2420 | 5.8923 | 5.9110 | 6.2740 |
| (0.025, −0.375, 0.125) | 4.8711 | 5.1412 | 5.1863 | 5.6658 | 5.6992 | 5.9913 |
| (0.15, −0.125, −0.312) | 4.9698 | 5.2243 | 5.2410 | 5.8523 | 5.8527 | 6.0912 |
| (0.125, −0.125, −0.312) | 4.9080 | 5.1995 | 5.2404 | 5.9113 | 5.9141 | 6.0501 |
| (0.025, −0.083, −0.062) | 4.6893 | 4.8804 | 4.8972 | 5.6676 | 5.6711 | 5.7769 |
| (0.025, 0.125, 0.188) | 4.7251 | 4.8325 | 4.9111 | 5.6678 | 5.6733 | 5.8041 |
| (0.25, −0.167, 0.375) | 4.5974 | 5.2053 | 5.2396 | 5.8419 | 5.8572 | 6.3311 |
| (0.2, −0.042, 0.25) | 4.8334 | 5.2374 | 5.2389 | 5.8684 | 5.8872 | 6.2776 |
| (0.25, −0.208, 0.188) | 4.4950 | 5.2336 | 5.2385 | 5.9375 | 5.9445 | 6.2490 |
| (0.05, 0.417, −0.125) | 4.9273 | 5.0109 | 5.0400 | 5.6693 | 5.7060 | 6.0237 |
| (0.05, 0.333, −0.125) | 4.8791 | 5.0529 | 5.0779 | 5.6696 | 5.7127 | 5.9442 |
| (0.225, 0.167, −0.125) | 4.7091 | 5.2367 | 5.2380 | 5.8810 | 5.8916 | 6.2772 |
| (0.25, 0.167, −0.188) | 4.6298 | 5.2358 | 5.2379 | 5.8804 | 5.8972 | 6.3391 |
| (0.15, −0.125, −0.25) | 4.9888 | 5.2282 | 5.2378 | 5.8557 | 5.8617 | 6.0935 |
| (0.3, 0.292, −0.375) | 4.6425 | 5.2132 | 5.2376 | 5.9603 | 5.9939 | 6.2390 |
| (0.2, −0.083, 0.375) | 4.9242 | 5.2062 | 5.2369 | 5.8090 | 5.8397 | 6.2959 |
| (0.25, −0.208, 0.312) | 4.5564 | 5.2257 | 5.2364 | 5.8798 | 5.8868 | 6.3079 |
| (0.15, −0.083, −0.125) | 5.0420 | 5.2243 | 5.2360 | 5.8597 | 5.8676 | 6.1105 |
| (0.125, −0.083, −0.062) | 4.9368 | 5.2166 | 5.2360 | 5.8292 | 5.8500 | 6.1303 |
| (0, 0.458, −0.125) | 4.9313 | 5.1699 | 5.2359 | 5.6972 | 5.7016 | 5.8663 |
| (0.275, 0.25, −0.438) | 4.5945 | 5.1938 | 5.2358 | 5.9796 | 6.0237 | 6.2987 |
| (0.025, 0.5, 0) | 4.9688 | 5.1284 | 5.1927 | 5.6723 | 5.6729 | 5.9620 |
| (0.25, 0.083, −0.375) | 4.7102 | 5.2309 | 5.2352 | 5.7689 | 5.7906 | 6.3813 |
| (0.05, −0.167, 0) | 4.7036 | 5.0308 | 5.0461 | 5.6733 | 5.7423 | 5.9120 |
| (0.025, 0.083, 0.188) | 4.7189 | 4.7966 | 4.8844 | 5.6735 | 5.6807 | 5.7882 |
| (0.1, −0.167, 0.125) | 4.7644 | 5.0313 | 5.0722 | 5.6736 | 5.7422 | 6.0359 |
| (0.3, 0.292, −0.312) | 4.6316 | 5.2241 | 5.2340 | 5.9417 | 5.9701 | 6.2571 |
| (0.175, 0.083, −0.25) | 4.8750 | 5.2277 | 5.2337 | 5.8866 | 5.8996 | 6.2417 |
| (0.225, 0.083, −0.188) | 4.7757 | 5.2302 | 5.2329 | 5.8623 | 5.8711 | 6.3217 |
| (0.5, 0, 0.5) | 4.1342 | 4.6782 | 4.8751 | 5.6753 | 5.6859 | 5.9445 |
| (0.1, −0.25, 0) | 4.7986 | 5.0519 | 5.0910 | 5.6754 | 5.7335 | 6.1033 |
| (0.1, 0.167, −0.25) | 4.7357 | 5.0177 | 5.0227 | 5.6760 | 5.7153 | 5.9916 |
| (0.225, −0.083, 0.25) | 4.7750 | 5.2274 | 5.2313 | 5.8484 | 5.8594 | 6.2948 |
| (0.1, 0.333, 0) | 4.6627 | 4.8609 | 5.0062 | 5.6764 | 5.7003 | 6.0522 |
| (0.2, −0.125, 0.125) | 4.7424 | 5.2301 | 5.2306 | 5.9363 | 5.9807 | 6.2035 |
| (0.025, −0.458, 0.062) | 4.9434 | 5.1174 | 5.1919 | 5.6771 | 5.7022 | 5.9616 |
| (0.05, −0.25, −0.125) | 4.8053 | 5.0876 | 5.1051 | 5.6773 | 5.7207 | 6.0080 |
| (0.125, −0.083, −0.312) | 4.8895 | 5.1877 | 5.2303 | 5.9358 | 5.9656 | 6.0355 |
| (0.325, 0.292, −0.375) | 4.6891 | 5.2158 | 5.2303 | 5.9426 | 5.9669 | 6.1788 |
| (0.025, 0.417, −0.062) | 4.9442 | 5.1363 | 5.1648 | 5.6775 | 5.7216 | 5.9358 |
| (0.1, 0.25, −0.375) | 4.7653 | 4.9218 | 4.9240 | 5.6790 | 5.7094 | 5.9799 |

BoltzTraP2 returned 5.3210 eV for the valence band's top and 5.5866 eV for the conduction band's bottom. Their difference is a gap of 0.266 eV, against 0.188 eV in the run that relaxed the cell, which had rVV10 and other settings, and no Hubbard term. The gap is left as it is, with no hybrid's correction.

A series can swing between its points, so 36 further k-points beside the edges were calculated and kept out of the fit:

| k | V1 calculated | V1 fitted | C1 calculated | C1 fitted |
| --- | --- | --- | --- | --- |
| (−0.007, −0.007, 0.007) | 4.8509 | 4.8497 | 5.6029 | 5.6031 |
| (−0.005, 0.019, −0.039) | 4.8451 | 4.8432 | 5.6138 | 5.6135 |
| (0.019, −0.047, −0.024) | 4.8664 | 4.8681 | 5.6401 | 5.6392 |
| (0.035, 0.038, −0.102) | 4.8752 | 4.8865 | 5.6286 | 5.6502 |
| (−0.007, 0.159, 0.257) | 4.9049 | 4.9072 | 5.6657 | 5.6661 |
| (−0.005, 0.185, 0.211) | 4.9316 | 4.9313 | 5.6649 | 5.6644 |
| (0.019, 0.119, 0.226) | 4.9101 | 4.9090 | 5.6627 | 5.6621 |
| (0.035, 0.205, 0.148) | 4.9871 | 4.9885 | 5.6988 | 5.7053 |
| (−0.007, 0.493, 0.007) | 5.2571 | 5.2570 | 5.6670 | 5.6686 |
| (−0.005, −0.481, −0.039) | 5.2364 | 5.2380 | 5.6943 | 5.6899 |
| (0.019, 0.453, −0.024) | 5.1965 | 5.1923 | 5.6814 | 5.6878 |
| (0.035, −0.462, −0.102) | 5.1862 | 5.1513 | 5.6114 | 5.6441 |
| (0.093, 0.326, −0.243) | 4.9020 | 4.9139 | 5.6440 | 5.6409 |
| (0.095, 0.352, −0.289) | 4.8610 | 4.8677 | 5.6835 | 5.6766 |
| (0.119, 0.286, −0.274) | 4.8446 | 4.8268 | 5.6431 | 5.6496 |
| (0.135, 0.371, −0.352) | 4.8117 | 4.7839 | 5.6934 | 5.7142 |
| (0.093, −0.174, −0.243) | 5.1807 | 5.1827 | 5.8771 | 5.8736 |
| (0.095, −0.148, −0.289) | 5.1604 | 5.1629 | 5.9361 | 5.9280 |
| (0.119, −0.214, −0.274) | 5.1955 | 5.1983 | 5.8118 | 5.8202 |
| (0.135, −0.129, −0.352) | 5.2347 | 5.2313 | 5.8745 | 5.8905 |
| (0.193, −0.007, −0.493) | 5.2231 | 5.2211 | 5.8170 | 5.8150 |
| (0.195, 0.019, 0.461) | 5.1829 | 5.1799 | 5.8401 | 5.8402 |
| (0.219, −0.047, 0.476) | 5.1739 | 5.1638 | 5.7399 | 5.7491 |
| (0.235, 0.038, 0.398) | 5.0512 | 5.0536 | 5.8211 | 5.8212 |
| (0.193, −0.007, −0.243) | 5.2705 | 5.2703 | 5.8412 | 5.8414 |
| (0.195, 0.019, −0.289) | 5.3101 | 5.3096 | 5.8078 | 5.8084 |
| (0.219, −0.047, −0.274) | 5.0724 | 5.0675 | 5.9022 | 5.9030 |
| (0.235, 0.038, −0.352) | 5.2134 | 5.2117 | 5.7535 | 5.7510 |
| (0.193, 0.159, −0.243) | 5.1805 | 5.1792 | 5.9048 | 5.9046 |
| (0.195, 0.185, −0.289) | 5.1109 | 5.1077 | 5.9428 | 5.9424 |
| (0.219, 0.119, −0.274) | 5.3155 | 5.3153 | 5.8150 | 5.8150 |
| (0.235, 0.205, −0.352) | 5.2261 | 5.2285 | 5.9525 | 5.9494 |
| (0.493, −0.007, −0.493) | 4.8744 | 4.8743 | 5.6757 | 5.6759 |
| (0.495, 0.019, 0.461) | 4.8616 | 4.8612 | 5.6842 | 5.6840 |
| (−0.481, −0.047, 0.476) | 4.8753 | 4.8726 | 5.7053 | 5.7051 |
| (−0.465, 0.038, 0.398) | 4.8071 | 4.8093 | 5.7028 | 5.7114 |

Over all the bands, weighted by how near each level is to its edge, the root mean square miss is 10.2 meV. The series overshoots the calculated edges by 14 meV at most.

### Valleys and band edges

A valley is a minimum of a band's distance from the gap. Minima with a barrier of under 15 meV between them count as one valley, which is placed at a point of symmetry if it holds one, and its depth is that of its lowest point. These lie within 0.3 eV of their edge. Copies are those that symmetry makes, less any that are joined in that way, and more copies or bands hold more carriers at the same energy. Each band here holds one electron to a cell, since the two spins are counted apart.

| Carriers | k | Depth (eV) | Copies | Bands |
| --- | --- | --- | --- | --- |
| holes | (0.198, 0.062, −0.25) | 0.000 | 2 | 2 |
| holes | (−0.219, 0.125, −0.25) | 0.050 | 2 | 2 |
| holes | (0, 0.5, 0) | 0.061 | 1 | 1 |
| holes | (0, 0.5, 0) | 0.136 | 1 | 1 |
| holes | (0.5, 0.5, 0.5) | 0.166 | 1 | 1 |
| holes | (0.5, 0.5, 0.5) | 0.196 | 1 | 1 |
| holes | (0.156, 0, 0) | 0.199 | 2 | 2 |
| holes | (0.208, −0.021, 0.5) | 0.262 | 2 | 1 |
| electrons | (0, 0, 0) | 0.014 | 1 | 2 |
| electrons | (0.094, 0.312, −0.167) | 0.031 | 2 | 1 |
| electrons | (−0.031, −0.479, 0.111) | 0.047 | 2 | 1 |
| electrons | (0.094, 0.312, −0.167) | 0.061 | 2 | 1 |
| electrons | (0.5, 0, 0.5) | 0.088 | 1 | 2 |
| electrons | (0, 0, 0) | 0.117 | 1 | 1 |
| electrons | (0.24, 0, −0.472) | 0.135 | 2 | 1 |
| electrons | (0.25, 0, −0.472) | 0.160 | 2 | 1 |
| electrons | (0, 0, 0) | 0.208 | 1 | 1 |
| electrons | (0.01, 0.333, −0.417) | 0.257 | 2 | 2 |

The highest valence band is 0.93 eV wide among the calculated points, and the lowest conduction band 0.62 eV.

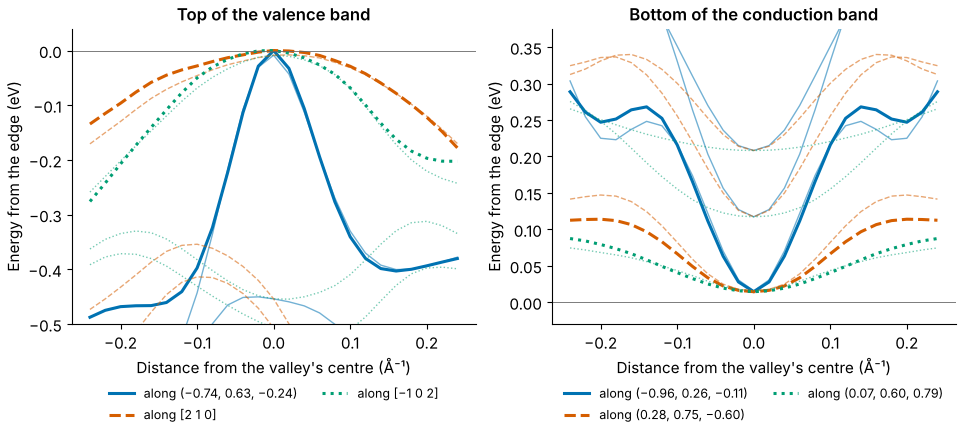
The interpolated bands of MnAsTe4F (S4) near each edge, in r²SCAN+U, along the three principal axes of that side's conductivity. Thick lines are the band at the edge, and thin ones any of the next three that come into view. The two panels have their own scales.

The band at the holes' edge, in eV from that edge, through k = (0.198, 0.062, −0.25):

| Distance (Å⁻¹) | Along (−0.74, 0.63, −0.24) | Along [2 1 0] | Along [−1 0 2] |
| --- | --- | --- | --- |
| −0.24 | −0.4875 | −0.1343 | −0.2759 |
| −0.22 | −0.4748 | −0.1149 | −0.2422 |
| −0.20 | −0.4681 | −0.0963 | −0.2072 |
| −0.18 | −0.4665 | −0.0761 | −0.1733 |
| −0.16 | −0.4662 | −0.0582 | −0.1405 |
| −0.14 | −0.4605 | −0.0450 | −0.1083 |
| −0.12 | −0.4407 | −0.0354 | −0.0772 |
| −0.10 | −0.3974 | −0.0281 | −0.0500 |
| −0.08 | −0.3238 | −0.0202 | −0.0301 |
| −0.06 | −0.2225 | −0.0131 | −0.0161 |
| −0.04 | −0.1131 | −0.0079 | −0.0060 |
| −0.02 | −0.0285 | −0.0029 | −0.0006 |
| 0.00 | 0.0000 | 0.0000 | 0.0000 |
| 0.02 | −0.0327 | −0.0008 | −0.0047 |
| 0.04 | −0.1061 | −0.0036 | −0.0135 |
| 0.06 | −0.1942 | −0.0090 | −0.0263 |
| 0.08 | −0.2766 | −0.0183 | −0.0434 |
| 0.10 | −0.3404 | −0.0288 | −0.0681 |
| 0.12 | −0.3800 | −0.0424 | −0.0996 |
| 0.14 | −0.3985 | −0.0593 | −0.1329 |
| 0.16 | −0.4030 | −0.0782 | −0.1622 |
| 0.18 | −0.3998 | −0.0990 | −0.1838 |
| 0.20 | −0.3935 | −0.1220 | −0.1968 |
| 0.22 | −0.3867 | −0.1480 | −0.2022 |
| 0.24 | −0.3802 | −0.1778 | −0.2025 |

Its rise is its mean move away from the gap at ±0.04 Å⁻¹, and a parabola has m/mₑ = 3.81 eV Å² × k² over that rise. These masses are the fitted series' at this one point, and the next section's average over all the warm carriers. A rise that is smaller than the fit's miss of 10.2 meV gives only a rough one.

| Along | Rise (meV) | Mass (mₑ) |
| --- | --- | --- |
| (−0.74, 0.63, −0.24) | 109.60 | 0.056 |
| [2 1 0] | 5.75 | 1.1 |
| [−1 0 2] | 9.75 | 0.63 |

The band at the electrons' edge, in eV from that edge, through k = (0, 0, 0):

| Distance (Å⁻¹) | Along (−0.96, 0.26, −0.11) | Along (0.28, 0.75, −0.60) | Along (0.07, 0.60, 0.79) |
| --- | --- | --- | --- |
| −0.24 | 0.2888 | 0.1125 | 0.0874 |
| −0.22 | 0.2609 | 0.1135 | 0.0841 |
| −0.20 | 0.2470 | 0.1139 | 0.0792 |
| −0.18 | 0.2514 | 0.1120 | 0.0735 |
| −0.16 | 0.2640 | 0.1065 | 0.0666 |
| −0.14 | 0.2681 | 0.0967 | 0.0582 |
| −0.12 | 0.2524 | 0.0830 | 0.0492 |
| −0.10 | 0.2159 | 0.0665 | 0.0406 |
| −0.08 | 0.1654 | 0.0491 | 0.0324 |
| −0.06 | 0.1115 | 0.0335 | 0.0250 |
| −0.04 | 0.0632 | 0.0223 | 0.0193 |
| −0.02 | 0.0278 | 0.0163 | 0.0157 |
| 0.00 | 0.0144 | 0.0144 | 0.0144 |
| 0.02 | 0.0278 | 0.0163 | 0.0157 |
| 0.04 | 0.0632 | 0.0223 | 0.0193 |
| 0.06 | 0.1115 | 0.0335 | 0.0250 |
| 0.08 | 0.1654 | 0.0491 | 0.0324 |
| 0.10 | 0.2159 | 0.0665 | 0.0406 |
| 0.12 | 0.2524 | 0.0830 | 0.0492 |
| 0.14 | 0.2681 | 0.0967 | 0.0582 |
| 0.16 | 0.2640 | 0.1065 | 0.0666 |
| 0.18 | 0.2514 | 0.1120 | 0.0735 |
| 0.20 | 0.2470 | 0.1139 | 0.0792 |
| 0.22 | 0.2609 | 0.1135 | 0.0841 |
| 0.24 | 0.2888 | 0.1125 | 0.0874 |

Its rises and masses are found in the same way. A rise that is smaller than the fit's miss gives only a rough mass.

| Along | Rise (meV) | Mass (mₑ) |
| --- | --- | --- |
| (−0.96, 0.26, −0.11) | 48.80 | 0.12 |
| (0.28, 0.75, −0.60) | 7.90 | 0.77 |
| (0.07, 0.60, 0.79) | 4.90 | 1.2 |

### Effective masses

The mass that counts for conduction averages over every valley and band that the carriers occupy. With one time τ between collisions, σ = ne²τ/m, so the calculated σ/τ and n give the tensor 1/m without any knowledge of τ.

For holes at 300 K, BoltzTraP2 returned these densities and conductivities, with σ/τ in 10¹⁶ S/(m s):

| Fermi level into the band (eV) | Holes per cm³ | xx | xy | xz | yy | yz | zz |
| --- | --- | --- | --- | --- | --- | --- | --- |
| −0.180 | 1.36×10¹⁶ | 0.3170 | −0.1981 | 0.0824 | 0.2517 | −0.0676 | 0.0814 |
| −0.160 | 2.95×10¹⁶ | 0.6871 | −0.4293 | 0.1785 | 0.5455 | −0.1464 | 0.1764 |
| −0.140 | 6.40×10¹⁶ | 1.4885 | −0.9297 | 0.3867 | 1.1817 | −0.3171 | 0.3821 |
| −0.120 | 1.38×10¹⁷ | 3.2218 | −2.0114 | 0.8367 | 2.5579 | −0.6862 | 0.8270 |
| −0.100 | 2.99×10¹⁷ | 6.9613 | −4.3426 | 1.8063 | 5.5275 | −1.4822 | 1.7868 |
| −0.080 | 6.45×10¹⁷ | 14.9851 | −9.3328 | 3.8820 | 11.9021 | −3.1887 | 3.8464 |
| −0.060 | 1.38×10¹⁸ | 32.0086 | −19.8660 | 8.2635 | 25.4385 | −6.8018 | 8.2161 |
| −0.040 | 2.92×10¹⁸ | 67.3177 | −41.4784 | 17.2546 | 53.5652 | −14.2649 | 17.2792 |
| −0.020 | 6.02×10¹⁸ | 137.5430 | −83.5166 | 34.7506 | 109.6950 | −28.9849 | 35.2992 |
| 0.000 | 1.19×10¹⁹ | 267.9780 | −158.2570 | 65.9057 | 214.5490 | −55.9053 | 68.7272 |
| +0.020 | 2.23×10¹⁹ | 488.8590 | −275.1010 | 114.8760 | 393.5500 | −100.3230 | 125.1050 |
| +0.040 | 3.89×10¹⁹ | 827.0130 | −431.9320 | 181.6630 | 670.0520 | −165.7840 | 210.5500 |
| +0.060 | 6.37×10¹⁹ | 1299.1700 | −613.0380 | 261.8560 | 1058.9000 | −252.8530 | 327.5890 |
| +0.080 | 9.81×10¹⁹ | 1909.6600 | −797.2220 | 350.1010 | 1563.2900 | −359.3330 | 474.7100 |

Between those rows, the 1.6×10¹⁷ holes per cm³ of a net doping of 10¹⁷ have this σ/τ, in the same unit:

```
    3.8115    -2.3792     0.9896
   -2.3792     3.0261    -0.8118
    0.9896    -0.8118     0.9783
```

Dividing by ne²/mₑ = 0.4618, also in that unit, gives 1/m in 1/mₑ:

```
    8.254    -5.153     2.143
   -5.153     6.554    -1.758
    2.143    -1.758     2.119
```

Its principal masses are 0.075 along (0.74, −0.63, 0.24), 0.46 along [2 1 0] and 0.70 along [−1 0 2]. The conductivity mass of grains side by side is their harmonic mean, 0.177 mₑ. The Fermi level lies 0.116 eV from the edge, inside the gap, where one parabolic band of free electrons would hold 2.85×10¹⁷ per cm³. The density-of-states mass is therefore (1.64×10¹⁷/2.85×10¹⁷)^(2/3) = 0.691 mₑ.

With four different tenths of the k-points left out of the fit, though never the two at the edges, the conductivity mass is 0.1789, 0.1781, 0.1778 and 0.1772. Its largest change, 0.0017 mₑ, is taken as the error from the sampling.

For electrons at 300 K, BoltzTraP2 returned these densities and conductivities, with σ/τ in 10¹⁶ S/(m s):

| Fermi level into the band (eV) | Electrons per cm³ | xx | xy | xz | yy | yz | zz |
| --- | --- | --- | --- | --- | --- | --- | --- |
| −0.196 | 1.09×10¹⁶ | 0.1245 | −0.0201 | 0.0060 | 0.0480 | −0.0197 | 0.0341 |
| −0.176 | 2.37×10¹⁶ | 0.2699 | −0.0436 | 0.0130 | 0.1041 | −0.0427 | 0.0739 |
| −0.156 | 5.13×10¹⁶ | 0.5849 | −0.0946 | 0.0281 | 0.2257 | −0.0926 | 0.1603 |
| −0.136 | 1.11×10¹⁷ | 1.2670 | −0.2049 | 0.0608 | 0.4890 | −0.2007 | 0.3473 |
| −0.116 | 2.41×10¹⁷ | 2.7427 | −0.4435 | 0.1318 | 1.0585 | −0.4345 | 0.7519 |
| −0.096 | 5.21×10¹⁷ | 5.9274 | −0.9584 | 0.2850 | 2.2872 | −0.9393 | 1.6253 |
| −0.076 | 1.12×10¹⁸ | 12.7657 | −2.0641 | 0.6148 | 4.9247 | −2.0241 | 3.5026 |
| −0.056 | 2.42×10¹⁸ | 27.2965 | −4.4132 | 1.3185 | 10.5250 | −4.3331 | 7.4988 |
| −0.036 | 5.13×10¹⁸ | 57.5372 | −9.2984 | 2.7925 | 22.1640 | −9.1532 | 15.8469 |
| −0.016 | 1.07×10¹⁹ | 118.1040 | −19.0506 | 5.7539 | 45.4273 | −18.8565 | 32.6878 |
| +0.004 | 2.17×10¹⁹ | 232.0990 | −37.2039 | 11.2191 | 89.1193 | −37.2338 | 64.7852 |
| +0.024 | 4.21×10¹⁹ | 429.1710 | −67.6840 | 19.8692 | 164.6300 | −69.0985 | 121.3210 |
| +0.044 | 7.78×10¹⁹ | 738.5240 | −112.7410 | 30.5965 | 283.6420 | −118.6480 | 212.0650 |

Between those rows, the 1.6×10¹⁷ electrons per cm³ of a net doping of 10¹⁷ have this σ/τ, in the same unit:

```
    1.8663    -0.3018     0.0896
   -0.3018     0.7203    -0.2957
    0.0896    -0.2957     0.5116
```

Dividing by ne²/mₑ = 0.4619, also in that unit, gives 1/m in 1/mₑ:

```
    4.041    -0.653     0.194
   -0.653     1.559    -0.640
    0.194    -0.640     1.108
```

Its principal masses are 0.24 along (0.96, −0.26, 0.11), 0.55 along (0.27, 0.75, −0.60) and 1.6 along (0.07, 0.60, 0.79). The conductivity mass of grains side by side is their harmonic mean, 0.447 mₑ. The Fermi level lies 0.126 eV from the edge, inside the gap, where one parabolic band of free electrons would hold 1.95×10¹⁷ per cm³. The density-of-states mass is therefore (1.64×10¹⁷/1.95×10¹⁷)^(2/3) = 0.892 mₑ.

With four different tenths of the k-points left out of the fit, though never the two at the edges, the conductivity mass is 0.4401, 0.4574, 0.4617 and 0.4364. Its largest change, 0.014 mₑ, is taken as the error from the sampling. BoltzTraP2's four fits and sums, for both carriers, took 138 s on 4 CPUs (AMD EPYC).

Hotter carriers reach further from the edge, where a band is no longer a parabola and other valleys begin:

| Carriers | T (K) | Lightest | Middle | Heaviest | Conductivity mass | Density-of-states mass |
| --- | --- | --- | --- | --- | --- | --- |
| holes | 300 | 0.0751 | 0.458 | 0.699 | 0.177 | 0.691 |
| holes | 600 | 0.121 | 0.332 | 0.877 | 0.242 | 0.959 |
| holes | 900 | 0.184 | 0.370 | 1.11 | 0.332 | 1.20 |
| electrons | 300 | 0.236 | 0.547 | 1.56 | 0.447 | 0.892 |
| electrons | 600 | 0.414 | 0.888 | 2.16 | 0.749 | 1.54 |
| electrons | 900 | 0.578 | 1.19 | 2.55 | 1.01 | 1.91 |

### The undoped crystal

A band holds carriers as N = 2(m kT/2πħ²)^(3/2) levels at its edge would, with m the density-of-states mass above. Heat then excites nᵢ = √(N_c N_v) exp(−E_g/2kT) of each kind. The gap is 0.266 eV, as these bands have it, and is kept at its value for atoms at rest.

| T (K) | N_c (per cm³) | N_v (per cm³) | E_g/2kT | nᵢ (per cm³) | Fermi level above the valence top (eV) |
| --- | --- | --- | --- | --- | --- |
| 300 | 2.11×10¹⁹ | 1.44×10¹⁹ | 5.14 | 1.03×10¹⁷ | 0.128 |
| 600 | 1.36×10²⁰ | 6.66×10¹⁹ | 2.57 | 7.29×10¹⁸ | 0.114 |
| 900 | 3.44×10²⁰ | 1.71×10²⁰ | 1.71 | 4.38×10¹⁹ | 0.106 |

### The Hall effect

With one kind of carrier alone, a Hall measurement gives n/r in place of the carriers' density n. With one time between collisions, the factor r is 1 for a single parabolic band, and departs from it where bands are warped or where light and heavy carriers conduct together. The sums were taken on a mesh of 125×55×49. For each carrier, S is the sum of v²(−∂f/∂E) along an axis, in 1/mₑ, and A is that of the slopes times the band's curvature in the plane of two axes, in 1/mₑ². For a field along axis 3, r₃ = A₁₂/(S₁S₂), and likewise for the others. None is given where the carriers would have to move along an axis with a mass over 3, since they would hop. A time that changes with energy would raise r. The fit and these sums took 41 s on 16 CPUs (Intel Xeon).

For holes, axes 1, 2 and 3 lie along (−0.74, 0.63, −0.24), [2 1 0] and [−1 0 2].

| T (K) | Per cm³ | S₁ | S₂ | S₃ | A₂₃ | A₁₃ | A₁₂ | r₁ | r₂ | r₃ |
| --- | --- | --- | --- | --- | --- | --- | --- | --- | --- | --- |
| 300 | 10¹⁷ | 13.32 | 2.183 | 1.430 | 2.734 | 17.97 | 10.20 | 0.88 | 0.94 | 0.35 |
| 300 | 10¹⁹ | 12.71 | 2.369 | 1.425 | 2.961 | 16.96 | 9.908 | 0.88 | 0.94 | 0.33 |
| 300 | 10²⁰ | 9.594 | 3.311 | 1.337 | 3.811 | 11.68 | 8.353 | 0.88 | 0.91 | 0.26 |
| 600 | 10¹⁷ | 8.346 | 2.964 | 1.184 | 2.949 | 9.828 | 6.476 | 0.86 | 1.00 | 0.26 |
| 600 | 10¹⁹ | 8.187 | 2.988 | 1.176 | 2.954 | 9.568 | 6.356 | 0.86 | 1.00 | 0.26 |
| 600 | 10²⁰ | 7.075 | 3.102 | 1.108 | 2.888 | 7.761 | 5.416 | 0.86 | 0.99 | 0.25 |
| 900 | 10¹⁷ | 5.654 | 2.689 | 0.9559 | 2.227 | 5.903 | 3.929 | 0.89 | 1.10 | 0.26 |
| 900 | 10¹⁹ | 5.595 | 2.687 | 0.9515 | 2.216 | 5.814 | 3.875 | 0.89 | 1.10 | 0.26 |
| 900 | 10²⁰ | 5.127 | 2.657 | 0.9138 | 2.104 | 5.113 | 3.431 | 0.89 | 1.10 | 0.25 |

For electrons, axes 1, 2 and 3 lie along (−0.96, 0.26, −0.11), (0.27, 0.75, −0.60) and (0.07, 0.60, 0.79).

| T (K) | Per cm³ | S₁ | S₂ | S₃ | A₂₃ | A₁₃ | A₁₂ | r₁ | r₂ | r₃ |
| --- | --- | --- | --- | --- | --- | --- | --- | --- | --- | --- |
| 300 | 10¹⁷ | 4.241 | 1.828 | 0.6394 | 1.271 | 2.720 | 6.614 | 1.09 | 1.00 | 0.85 |
| 300 | 10¹⁹ | 4.112 | 1.777 | 0.6203 | 1.187 | 2.540 | 6.120 | 1.08 | 1.00 | 0.84 |
| 300 | 10²⁰ | 3.382 | 1.515 | 0.5381 | 0.8427 | 1.734 | 3.733 | 1.03 | 0.95 | 0.73 |
| 600 | 10¹⁷ | 2.429 | 1.132 | 0.4648 | 0.6184 | 1.068 | 1.980 | 1.18 | 0.95 | 0.72 |
| 600 | 10¹⁹ | 2.408 | 1.124 | 0.4628 | 0.6110 | 1.049 | 1.928 | 1.18 | 0.94 | 0.71 |
| 600 | 10²⁰ | 2.247 | 1.062 | 0.4481 | 0.5580 | 0.9110 | 1.542 | 1.17 | 0.91 | 0.65 |
| 900 | 10¹⁷ | 1.757 | 0.8510 | 0.3990 | 0.4259 | 0.5834 | 0.8962 | 1.26 | 0.83 | 0.60 |
| 900 | 10¹⁹ | 1.750 | 0.8480 | 0.3983 | 0.4238 | 0.5778 | 0.8826 | 1.26 | 0.83 | 0.59 |
| 900 | 10²⁰ | 1.688 | 0.8226 | 0.3925 | 0.4059 | 0.5311 | 0.7708 | 1.26 | 0.80 | 0.56 |

### Limits

A mass's error bar is its largest change when a tenth of the k-points is left out of the fit. That covers the sampling alone, and not the functional or the model. Heat excites so many carriers across this gap that a net doping of 10¹⁷ means 1.6×10¹⁷ holes or 1.6×10¹⁷ electrons per cm³ at 300 K, and the masses are for those. Spin–orbit coupling is left out of S3, though heavy elements make up much of a band edge in the run that relaxed the cell, so that side's mass is uncertain. Any open shell's filling is the one in which the run settled, and wasn't compared with others. No Boltzmann mobility is given. Moments that heat has disordered would scatter the carriers and change their bands, which this calculation leaves out. Whether the crystal can be doped is a question for its defects.

## Molecular dynamics of MnAsTe4F, polymorph S4

Classical molecular dynamics in a learned interatomic potential, by velocity Verlet with stochastic rescaling of the velocities and of the cell, which sample the constant-temperature, constant-pressure ensemble. It asks whether the structure survives heat, where it melts, and how its atoms move. The nuclei are classical, which overstates the heat capacity and the expansion of light or stiffly bound atoms near room temperature, and understates their motion. The potential has no explicit electrons or spins. The runs last tens of picoseconds in small boxes, so surviving them shows that nothing happens quickly, and says nothing of slow decomposition.

### The box

Relaxed again in the learned potential, the cell has 14 atoms, with a = 4.128, b = 9.166 and c = 9.624 Å, α = 88.0°, β = 89.3° and γ = 89.4°. Its volume is 25.994 Å³ per atom, 2.0% less than in r²SCAN+rVV10. This is the smallest cell with its shortest edges, and all directions below refer to it.

| Atom | Element | x | y | z |
| --- | --- | --- | --- | --- |
| 1 | F | 0.0051 | 0.7108 | 0.6134 |
| 2 | F | 0.5059 | 0.8948 | 0.6469 |
| 3 | Mn | 0.5070 | 0.6590 | 0.6219 |
| 4 | Mn | 0.0057 | 0.9438 | 0.6477 |
| 5 | As | 0.0124 | 0.5079 | 0.3487 |
| 6 | As | 0.4774 | 0.1619 | 0.2304 |
| 7 | Te | 0.4472 | 0.3522 | 0.5395 |
| 8 | Te | 0.0230 | 0.9701 | 0.3423 |
| 9 | Te | 0.0284 | 0.3581 | 0.1257 |
| 10 | Te | 0.5257 | 0.5998 | 0.9120 |
| 11 | Te | 0.0011 | 0.8210 | 0.9520 |
| 12 | Te | 0.5135 | 0.0689 | 0.9725 |
| 13 | Te | 0.9743 | 0.2409 | 0.7344 |
| 14 | Te | 0.4707 | 0.7127 | 0.3150 |

It was repeated 4×2×2 times, which gives 224 atoms and a box 16.5 Å wide at its narrowest. The time step was 2 fs, set by the lightest atom.

### Heating until it flows

Three independent runs began at 100 K and were heated at 20 K/ps at zero pressure, with the cell free to change size and shape. The first run's table has every element. Each row is a mean over 2 ps. An element's order is the projection of its 20 strongest Bragg amplitudes on those of the crystal at rest, Re Σ F(hkl) F₀(hkl)* / Σ |F₀(hkl)|². Vibration lowers it gently, and melting takes it to 0. Its move is the mean squared shift, in Å², of its atoms' mean positions since two rows before. The order counts as lost from where its mean over the atoms stays under 0.25, which sliding layers or turning groups can bring about too. The box flows from where every element's move stays over 1.5 Å².

| T (K) | Enthalpy (meV/atom) | V (Å³/atom) | F order | Mn order | As order | Te order | Mean order | F move | Mn move | As move | Te move |
| --- | --- | --- | --- | --- | --- | --- | --- | --- | --- | --- | --- |
| 120 | 0.0 | 26.176 | 0.98 | 0.98 | 0.96 | 0.94 | 0.96 | 0.00 | 0.00 | 0.00 | 0.00 |
| 160 | 9.7 | 26.185 | 0.98 | 0.98 | 0.96 | 0.94 | 0.95 | 0.00 | 0.00 | 0.01 | 0.00 |
| 200 | 19.8 | 26.333 | 0.97 | 0.97 | 0.95 | 0.93 | 0.94 | 0.00 | 0.00 | 0.01 | 0.00 |
| 240 | 32.8 | 26.339 | 0.97 | 0.97 | 0.95 | 0.93 | 0.94 | 0.00 | 0.00 | 0.01 | 0.01 |
| 280 | 44.1 | 26.288 | 0.97 | 0.98 | 0.96 | 0.95 | 0.96 | 0.01 | 0.01 | 0.03 | 0.03 |
| 320 | 52.7 | 26.302 | 0.97 | 0.97 | 0.95 | 0.93 | 0.95 | 0.02 | 0.01 | 0.07 | 0.06 |
| 360 | 65.5 | 26.409 | 0.97 | 0.97 | 0.94 | 0.93 | 0.94 | 0.00 | 0.00 | 0.02 | 0.02 |
| 400 | 75.5 | 26.421 | 0.97 | 0.97 | 0.94 | 0.92 | 0.94 | 0.00 | 0.00 | 0.01 | 0.01 |
| 440 | 84.6 | 26.524 | 0.96 | 0.96 | 0.94 | 0.92 | 0.93 | 0.00 | 0.00 | 0.01 | 0.01 |
| 480 | 96.7 | 26.597 | 0.95 | 0.96 | 0.94 | 0.91 | 0.93 | 0.00 | 0.00 | 0.02 | 0.02 |
| 520 | 108.2 | 26.766 | 0.95 | 0.95 | 0.93 | 0.89 | 0.91 | 0.00 | 0.00 | 0.02 | 0.01 |
| 560 | 119.6 | 26.811 | 0.94 | 0.94 | 0.94 | 0.89 | 0.91 | 0.00 | 0.01 | 0.02 | 0.01 |
| 600 | 123.4 | 26.862 | 0.94 | 0.93 | 0.93 | 0.88 | 0.90 | 0.01 | 0.01 | 0.03 | 0.02 |
| 640 | 141.6 | 26.968 | 0.93 | 0.93 | 0.92 | 0.86 | 0.89 | 0.02 | 0.02 | 0.03 | 0.03 |
| 680 | 150.2 | 26.870 | 0.94 | 0.93 | 0.91 | 0.86 | 0.89 | 0.01 | 0.01 | 0.03 | 0.03 |
| 720 | 164.9 | 27.023 | 0.93 | 0.93 | 0.90 | 0.86 | 0.88 | 0.01 | 0.01 | 0.03 | 0.02 |
| 760 | 182.4 | 26.766 | 0.92 | 0.92 | 0.91 | 0.85 | 0.88 | 0.01 | 0.01 | 0.02 | 0.01 |
| 800 | 190.5 | 26.864 | 0.91 | 0.91 | 0.89 | 0.84 | 0.87 | 0.01 | 0.01 | 0.02 | 0.02 |
| 840 | 194.3 | 26.930 | 0.90 | 0.90 | 0.90 | 0.83 | 0.86 | 0.01 | 0.01 | 0.02 | 0.02 |
| 880 | 209.9 | 27.063 | 0.88 | 0.89 | 0.88 | 0.80 | 0.84 | 0.01 | 0.01 | 0.03 | 0.02 |
| 920 | 239.6 | 27.656 | 0.87 | 0.87 | 0.84 | 0.76 | 0.80 | 0.02 | 0.03 | 0.05 | 0.05 |
| 960 | 244.7 | 27.669 | 0.88 | 0.87 | 0.84 | 0.76 | 0.80 | 0.02 | 0.04 | 0.07 | 0.05 |
| 1000 | 265.2 | 27.637 | 0.87 | 0.86 | 0.78 | 0.71 | 0.76 | 0.03 | 0.05 | 0.48 | 0.14 |
| 1040 | 310.1 | 28.476 | 0.81 | 0.77 | 0.73 | 0.64 | 0.69 | 0.03 | 0.07 | 0.71 | 0.17 |
| 1080 | 321.6 | 28.357 | 0.84 | 0.82 | 0.66 | 0.62 | 0.68 | 0.05 | 0.11 | 0.46 | 0.15 |
| 1120 | 353.6 | 28.891 | 0.69 | 0.65 | 0.48 | 0.38 | 0.48 | 0.37 | 0.60 | 1.35 | 0.84 |
| 1160 | 403.8 | 30.393 | 0.34 | 0.27 | 0.16 | 0.10 | 0.17 | 3.00 | 2.75 | 3.69 | 3.35 |
| 1200 | 425.0 | 30.945 | 0.17 | 0.09 | 0.03 | 0.03 | 0.06 | 4.69 | 5.57 | 8.09 | 8.40 |
| 1240 | 450.5 | 31.780 | 0.22 | 0.07 | 0.06 | 0.05 | 0.08 | 4.27 | 5.92 | 10.15 | 10.08 |
| 1280 | 476.5 | 31.528 | 0.09 | 0.05 | 0.00 | 0.02 | 0.03 | 11.88 | 12.80 | 14.41 | 13.49 |
| 1320 | 481.9 | 31.583 | 0.05 | -0.02 | 0.02 | 0.03 | 0.02 | 12.46 | 15.06 | 17.32 | 14.57 |
| 1360 | 506.9 | 31.966 | 0.05 | 0.02 | -0.01 | 0.02 | 0.02 | 11.63 | 13.44 | 12.50 | 13.31 |

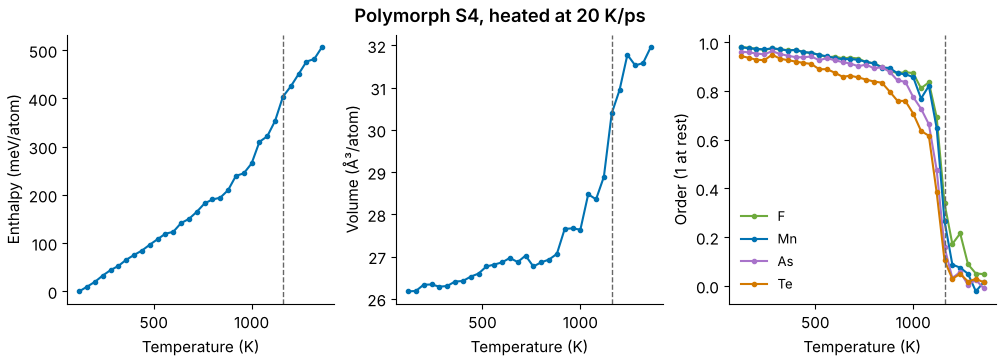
The enthalpy (from the first point), volume and each element's order as polymorph S4 is heated at 20 K/ps in the learned potential. The dashed line, at 1160 K, is where the order's mean over the atoms falls under 0.25 for good.

Heated at 20 K/ps, the crystal lost its order at about 1160 K and flowed from there. A perfect crystal with no surface superheats at this rate, so it would melt below where it flowed.

Another run, with the order's mean over the atoms, and the least move among the elements:

| T (K) | Enthalpy (meV/atom) | V (Å³/atom) | Mean order | Move |
| --- | --- | --- | --- | --- |
| 120 | 0.0 | 26.099 | 0.97 | 0.00 |
| 160 | 9.6 | 26.198 | 0.96 | 0.00 |
| 200 | 19.9 | 26.147 | 0.96 | 0.00 |
| 240 | 28.7 | 26.267 | 0.95 | 0.00 |
| 280 | 42.3 | 26.348 | 0.95 | 0.00 |
| 320 | 55.7 | 26.328 | 0.95 | 0.00 |
| 360 | 64.1 | 26.366 | 0.93 | 0.01 |
| 400 | 77.0 | 26.497 | 0.94 | 0.00 |
| 440 | 90.9 | 26.415 | 0.93 | 0.01 |
| 480 | 94.8 | 26.438 | 0.93 | 0.01 |
| 520 | 105.9 | 26.480 | 0.92 | 0.00 |
| 560 | 116.4 | 26.614 | 0.91 | 0.01 |
| 600 | 139.2 | 26.685 | 0.90 | 0.00 |
| 640 | 149.6 | 26.832 | 0.89 | 0.01 |
| 680 | 158.6 | 26.897 | 0.88 | 0.01 |
| 720 | 163.0 | 27.048 | 0.86 | 0.01 |
| 760 | 172.7 | 26.842 | 0.87 | 0.01 |
| 800 | 185.3 | 26.898 | 0.86 | 0.01 |
| 840 | 198.9 | 26.822 | 0.85 | 0.01 |
| 880 | 212.8 | 26.993 | 0.84 | 0.01 |
| 920 | 234.7 | 27.507 | 0.82 | 0.01 |
| 960 | 248.5 | 27.623 | 0.78 | 0.02 |
| 1000 | 288.0 | 28.023 | 0.73 | 0.02 |
| 1040 | 306.1 | 28.348 | 0.65 | 0.11 |
| 1080 | 325.5 | 28.739 | 0.57 | 0.12 |
| 1120 | 370.2 | 29.136 | 0.40 | 0.63 |
| 1160 | 405.5 | 30.004 | 0.16 | 2.22 |
| 1200 | 424.1 | 31.079 | 0.05 | 6.89 |
| 1240 | 460.6 | 31.748 | 0.01 | 8.73 |
| 1280 | 469.4 | 31.677 | 0.00 | 8.76 |
| 1320 | 471.1 | 32.128 | 0.02 | 5.83 |
| 1360 | 488.5 | 32.158 | 0.02 | 7.50 |

Another run, with the order's mean over the atoms, and the least move among the elements:

| T (K) | Enthalpy (meV/atom) | V (Å³/atom) | Mean order | Move |
| --- | --- | --- | --- | --- |
| 120 | 0.0 | 26.143 | 0.96 | 0.00 |
| 160 | 7.1 | 26.181 | 0.96 | 0.00 |
| 200 | 18.0 | 26.334 | 0.96 | 0.00 |
| 240 | 29.7 | 26.330 | 0.95 | 0.00 |
| 280 | 40.6 | 26.354 | 0.95 | 0.00 |
| 320 | 50.0 | 26.298 | 0.94 | 0.00 |
| 360 | 63.5 | 26.276 | 0.94 | 0.00 |
| 400 | 70.6 | 26.394 | 0.93 | 0.00 |
| 440 | 83.9 | 26.731 | 0.93 | 0.00 |
| 480 | 99.9 | 26.717 | 0.92 | 0.01 |
| 520 | 109.7 | 26.508 | 0.92 | 0.01 |
| 560 | 116.9 | 26.641 | 0.92 | 0.01 |
| 600 | 130.7 | 26.896 | 0.90 | 0.00 |
| 640 | 147.0 | 26.853 | 0.89 | 0.01 |
| 680 | 158.6 | 26.664 | 0.89 | 0.01 |
| 720 | 161.6 | 27.041 | 0.88 | 0.00 |
| 760 | 180.6 | 27.306 | 0.86 | 0.01 |
| 800 | 193.5 | 27.442 | 0.85 | 0.01 |
| 840 | 207.4 | 27.787 | 0.83 | 0.03 |
| 880 | 216.6 | 27.178 | 0.83 | 0.01 |
| 920 | 217.6 | 27.252 | 0.84 | 0.02 |
| 960 | 249.0 | 27.442 | 0.81 | 0.02 |
| 1000 | 264.6 | 27.701 | 0.77 | 0.03 |
| 1040 | 286.2 | 27.730 | 0.74 | 0.03 |
| 1080 | 323.6 | 28.249 | 0.65 | 0.11 |
| 1120 | 376.7 | 29.340 | 0.38 | 0.94 |
| 1160 | 406.1 | 29.992 | 0.14 | 3.54 |
| 1200 | 439.9 | 30.911 | 0.05 | 5.10 |
| 1240 | 467.7 | 32.458 | 0.04 | 5.90 |
| 1280 | 460.0 | 31.983 | 0.04 | 7.40 |
| 1320 | 480.6 | 32.182 | 0.02 | 6.07 |
| 1360 | 500.0 | 32.040 | 0.02 | 4.27 |

Read in the same way, the runs give:

| Run | Order lost (K) | Flows (K) |
| --- | --- | --- |
| 1 | 1160 | 1160 |
| 2 | 1160 | 1160 |
| 3 | 1160 | 1160 |

Over 3 independent heating runs the order was lost at 1160 ± 20 K. That error is the runs' scatter, and leaves out the potential's own. It is the standard error of the mean, or half the step between rows if that is larger.

### The crystal beside its own melt

A second copy of the box was melted, and cooled to 840 K. That melt and the crystal were each followed there for 8 ps at zero pressure. The enthalpy is from the crystal at rest. Errors are from five blocks, and are doubled, since blocks so short are correlated.

|  | Enthalpy (meV/atom) | V (Å³/atom) |
| --- | --- | --- |
| Crystal | 236.1 ± 4.1 | 27.190 ± 0.166 |
| Melt | 336.6 ± 7.4 | 30.445 ± 0.166 |

So the heat of melting at that temperature is 336.6 − 236.1 = 101 ± 9 meV per atom, and the volume changes by 30.445/27.190 − 1 = 12%. A melt that is thick at that temperature may not have had time to settle, which those errors leave out.

A surface takes away the barrier to melting, so such a melt was stacked on a slab of the crystal 33.2 Å thick, cut across the a axis where that leaves the least dipole. That gave 672 atoms, 52.9 Å long, with two interfaces of 364 Å². Copies settled for 4 ps at each temperature and then ran for 40 ps at zero pressure. Melting takes up heat and freezing gives it out, so the enthalpy shows which side grows. The table has it in meV per atom, from the mean of each run's first three values.

| Time (ps) | 670 K | 760 K | 840 K | 920 K | 1010 K | 1090 K |
| --- | --- | --- | --- | --- | --- | --- |
| 1 | 2.0 | 4.6 | -1.9 | 2.0 | -10.3 | -4.8 |
| 3 | -0.6 | -2.3 | -1.4 | -0.6 | 3.8 | 1.1 |
| 5 | -1.4 | -2.3 | 3.3 | -1.4 | 6.5 | 3.7 |
| 7 | 0.6 | -0.5 | 3.3 | 1.7 | 4.0 | 9.7 |
| 9 | 2.2 | 0.6 | 3.6 | 14.5 | 13.7 | 3.3 |
| 11 | -0.9 | 5.1 | 3.5 | 13.4 | 11.0 | 11.6 |
| 13 | 2.9 | -1.9 | 10.8 | 14.1 | 24.3 | 19.8 |
| 15 | -0.1 | -4.6 | 16.5 | 24.2 | 23.5 | 1.4 |
| 17 | -9.1 | 3.2 | 12.0 | 22.1 | 12.5 | 11.9 |
| 19 | -8.0 | 4.3 | 11.1 | 32.3 | 20.3 | 4.9 |
| 21 | -3.7 | 2.5 | 14.1 | 25.3 | 23.3 | 7.4 |
| 23 | -0.2 | -0.9 | 12.4 | 27.8 | 24.0 | 5.7 |
| 25 | -9.9 | 2.1 | 24.6 | 40.5 | 19.0 | 1.0 |
| 27 | -5.8 | 3.5 | 30.5 | 44.1 | 25.5 | 5.4 |
| 29 | -6.4 | 2.1 | 28.3 | 38.3 | 27.0 | 8.0 |
| 31 | -6.3 | -1.6 | 35.9 | 33.1 | 19.1 | 10.6 |
| 33 | -4.1 | -3.3 | 33.3 | 29.0 | 34.8 | 12.6 |
| 35 | -6.5 | 1.3 | 42.3 | 39.9 | 35.5 | 8.3 |
| 37 | -4.3 | 1.0 | 37.6 | 39.3 | 27.1 | -1.3 |
| 39 | -3.1 | 3.5 | 42.3 | 45.8 | 29.3 | 7.6 |

The mean of the last three values, over the heat of melting of 101 meV per atom, is the run's rise, which is about the share of the box that melted between those times. It misses what melted sooner, so it can be small in a hot run whose slab has gone. Its error is from the scatter between successive values, taken 1.6 times since they are correlated. The table also gives the share of each element's atoms in the slab that ended within 1.5 Å of where they began, and the share of the melt's atoms within 0.7 Å of the crystal's lattice, carried on beyond its faces, at the start and at the end. A run melts if its rise is over 6% and over twice its error. If instead no element kept 30% of its places, its slab counts as gone, by melting while it settled, provided that a colder run melted. Otherwise it has only left its places, as sliding would do too. It grows if half the melt ends on the lattice, or if the enthalpy fell by 6% and the share on the lattice rose by 10 points, since a cold melt also gives out heat by relaxing.

| T (K) | Rise (%) | F kept (%) | Mn kept (%) | As kept (%) | Te kept (%) | Melt on the lattice (%) | Verdict |
| --- | --- | --- | --- | --- | --- | --- | --- |
| 670 | -5 ± 4 | 98 | 98 | 95 | 96 | 1 to 6 | steady |
| 760 | 2 ± 3 | 95 | 95 | 92 | 89 | 4 to 4 | steady |
| 840 | 41 ± 4 | 25 | 22 | 25 | 21 | 2 to 1 | melts |
| 920 | 41 ± 6 | 6 | 11 | 8 | 3 | 4 to 3 | melts |
| 1010 | 30 ± 7 | 2 | 0 | 2 | 1 | 3 to 1 | melts |
| 1090 | 5 ± 7 | 2 | 0 | 0 | 1 | 1 to 1 | slab gone |

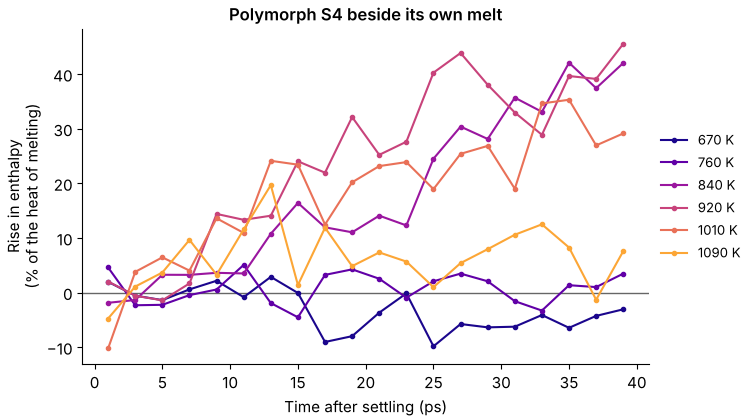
The enthalpy of a box of polymorph S4 and its melt against time, at 6 temperatures, from each run's start and as a share of the heat of melting. A rising line is melting, and a falling one is growth or a relaxing melt. A level line is a slab that neither melts nor grows, or one that has already gone. At 1090 K the slab had gone, but any rise from the run's start to its end is too small or too uncertain to show by itself that it melted.

Beside its own melt it melted from 840 K, and at 760 K did not clearly melt in 40 ps. It was never seen to grow, so the melting point may be well below 840 K, and below runs in which the slab stood. A complex crystal grows far more slowly than it melts, and a slab this thin can melt a little below the bulk. This is melting to a liquid of the same composition, and a real sample may first split into other compounds, which takes longer than any of these runs.

### Runs at fixed temperatures

Independent runs began from the crystal at rest. Each settled for 10 ps and was measured for 20 ps at zero pressure, and then ran for 20 ps in its mean cell with a weak thermostat, so that the vibrations are undisturbed. The temperatures were chosen from the runs above. The enthalpy is measured from the crystal at rest, and errors are from five blocks.

| T set (K) | T found (K) | Enthalpy (meV/atom) | V (Å³/atom) | a (Å) | b (Å) | c (Å) | α (°) | β (°) | γ (°) |
| --- | --- | --- | --- | --- | --- | --- | --- | --- | --- |
| 300 | 297 | 76.8 ± 0.9 | 26.336 ± 0.043 | 4.152 ± 0.005 | 9.126 ± 0.007 | 9.734 ± 0.025 | 88.58 ± 0.17 | 89.73 ± 0.06 | 90.02 ± 0.05 |
| 425 | 420 | 110.5 ± 1.4 | 26.456 ± 0.028 | 4.139 ± 0.006 | 9.221 ± 0.014 | 9.710 ± 0.018 | 88.10 ± 0.11 | 90.05 ± 0.15 | 89.88 ± 0.07 |
| 550 | 562 | 151.0 ± 1.1 | 26.736 ± 0.058 | 4.129 ± 0.004 | 9.259 ± 0.026 | 9.797 ± 0.022 | 88.33 ± 0.14 | 90.05 ± 0.15 | 89.95 ± 0.10 |
| 650 | 652 | 176.4 ± 1.1 | 26.796 ± 0.033 | 4.135 ± 0.006 | 9.280 ± 0.018 | 9.783 ± 0.030 | 88.40 ± 0.11 | 89.98 ± 0.35 | 89.76 ± 0.16 |
| 775 | 781 | 215.5 ± 2.0 | 27.058 ± 0.033 | 4.149 ± 0.004 | 9.219 ± 0.011 | 9.908 ± 0.021 | 88.66 ± 0.24 | 89.89 ± 0.16 | 90.00 ± 0.11 |

A run that is still changing shows a drift. These are successive tenths of each measured stretch, as the enthalpy in meV per atom and V in Å³ per atom.

| Tenth | 300 K | 425 K | 550 K | 650 K | 775 K |
| --- | --- | --- | --- | --- | --- |
| 1 | 78.8, 26.530 | 104.8, 26.649 | 150.8, 26.809 | 170.8, 26.755 | 210.6, 26.956 |
| 2 | 78.1, 26.455 | 109.0, 26.406 | 149.9, 26.571 | 175.4, 26.791 | 212.1, 26.987 |
| 3 | 75.4, 26.300 | 107.8, 26.379 | 152.6, 26.671 | 177.1, 26.903 | 213.5, 27.095 |
| 4 | 75.2, 26.319 | 109.2, 26.388 | 147.9, 26.717 | 172.7, 26.545 | 220.8, 27.149 |
| 5 | 77.8, 26.224 | 117.0, 26.463 | 148.9, 26.638 | 179.9, 26.723 | 211.7, 27.010 |
| 6 | 72.2, 26.237 | 113.8, 26.450 | 149.0, 26.732 | 175.7, 26.752 | 208.8, 27.010 |
| 7 | 75.7, 26.278 | 113.3, 26.628 | 145.3, 26.580 | 176.3, 26.913 | 218.1, 27.089 |
| 8 | 76.4, 26.330 | 109.4, 26.390 | 155.0, 26.710 | 178.2, 26.785 | 218.3, 26.990 |
| 9 | 81.3, 26.332 | 108.5, 26.347 | 155.0, 26.917 | 175.6, 26.726 | 216.4, 27.122 |
| 10 | 77.6, 26.352 | 112.3, 26.462 | 155.8, 27.015 | 182.7, 27.065 | 224.7, 27.175 |

Straight lines were put through the runs at 300, 425, 550, 650 and 775 K. They take the two coldest runs, and further ones for as long as the framework stands, no element diffuses and the relaxed frame stays within 3 meV per atom of the coldest's (below). A line's slope is Σ (T − T̄) y / Σ (T − T̄)², where T is the temperature found and Σ (T − T̄)² = 144529 K². With y = ln V, the volume's expansion is 8.095/144529 = 56 ± 4 × 10⁻⁶/K. The same for a, b and c gives -3 ± 7, 23 ± 14 and 36 ± 11 × 10⁻⁶/K. With y the enthalpy in meV, the heat capacity is 41328/144529 = 0.2860 meV/K per atom, or 3.32 ± 0.05 k. The errors are from the blocks' errors, or from the points' scatter about the line where that is larger. These are means over that range with classical nuclei, and a classical harmonic crystal has exactly 3 k.

### Whether it survives

The last frame of each run was relaxed at 0 K, cell and all. A crystal that only vibrated returns to its starting energy, one that gathered defects ends above it, and an end below it is a lower structure or distortion that this box can hold. The framework counts as standing if the order's mean over the atoms is over 0.2 and some element's is over 0.3.

| T (K) | F order | Mn order | As order | Te order | Mean order | Relaxed energy (meV/atom) | Relaxed V (Å³/atom) | Atoms off their sites |
| --- | --- | --- | --- | --- | --- | --- | --- | --- |
| 300 | 0.97 | 0.97 | 0.95 | 0.93 | 0.95 | -1.7 | 26.099 | 0 |
| 425 | 0.95 | 0.95 | 0.94 | 0.91 | 0.93 | -0.1 | 26.003 | 0 |
| 550 | 0.94 | 0.94 | 0.93 | 0.89 | 0.91 | -1.3 | 26.126 | 8 Te |
| 650 | 0.94 | 0.93 | 0.92 | 0.87 | 0.89 | -1.7 | 26.096 | 0 |
| 775 | 0.92 | 0.92 | 0.90 | 0.85 | 0.88 | -1.7 | 26.095 | 0 |

The framework stood for 50 ps at 300, 425, 550, 650 and 775 K. Relaxed at 0 K, the last frame from 425 K returned to the starting structure. That from 775 K ended 1.7 meV per atom below the starting structure, with every atom near a starting site, and 300, 550 and 650 K gave a lower state too. No element's own diffusion was resolved while the framework stood.

### Thermal motion

The atoms' paths were followed over the last 40 ps of each run.

The mean squared displacement of F, in Å²:

| Time (ps) | 300 K | 425 K | 550 K | 650 K | 775 K |
| --- | --- | --- | --- | --- | --- |
| 0.05 | 0.059 | 0.086 | 0.117 | 0.136 | 0.163 |
| 0.10 | 0.083 | 0.127 | 0.180 | 0.213 | 0.261 |
| 0.15 | 0.065 | 0.098 | 0.140 | 0.171 | 0.219 |
| 0.25 | 0.085 | 0.133 | 0.187 | 0.219 | 0.271 |
| 0.45 | 0.085 | 0.134 | 0.194 | 0.232 | 0.294 |
| 0.75 | 0.080 | 0.127 | 0.183 | 0.214 | 0.282 |
| 1.35 | 0.084 | 0.128 | 0.180 | 0.211 | 0.270 |
| 2.30 | 0.076 | 0.121 | 0.170 | 0.201 | 0.261 |
| 4.00 | 0.073 | 0.121 | 0.170 | 0.203 | 0.261 |
| 6.00 | 0.076 | 0.120 | 0.167 | 0.196 | 0.267 |
| 8.00 | 0.072 | 0.125 | 0.178 | 0.192 | 0.260 |
| 10.00 | 0.076 | 0.119 | 0.161 | 0.210 | 0.273 |
| 12.00 | 0.076 | 0.128 | 0.167 | 0.203 | 0.266 |
| 14.00 | 0.075 | 0.114 | 0.183 | 0.202 | 0.288 |
| 16.00 | 0.079 | 0.122 | 0.170 | 0.199 | 0.253 |

The mean squared displacement of Mn, in Å²:

| Time (ps) | 300 K | 425 K | 550 K | 650 K | 775 K |
| --- | --- | --- | --- | --- | --- |
| 0.05 | 0.027 | 0.040 | 0.052 | 0.062 | 0.074 |
| 0.10 | 0.065 | 0.097 | 0.129 | 0.154 | 0.188 |
| 0.15 | 0.082 | 0.122 | 0.169 | 0.200 | 0.253 |
| 0.25 | 0.096 | 0.144 | 0.208 | 0.245 | 0.325 |
| 0.45 | 0.089 | 0.141 | 0.216 | 0.262 | 0.362 |
| 0.75 | 0.085 | 0.133 | 0.192 | 0.228 | 0.308 |
| 1.35 | 0.082 | 0.124 | 0.184 | 0.219 | 0.300 |
| 2.30 | 0.083 | 0.127 | 0.188 | 0.221 | 0.302 |
| 4.00 | 0.079 | 0.126 | 0.185 | 0.225 | 0.307 |
| 6.00 | 0.080 | 0.121 | 0.185 | 0.212 | 0.296 |
| 8.00 | 0.083 | 0.130 | 0.199 | 0.219 | 0.293 |
| 10.00 | 0.090 | 0.123 | 0.183 | 0.226 | 0.299 |
| 12.00 | 0.079 | 0.130 | 0.190 | 0.239 | 0.316 |
| 14.00 | 0.085 | 0.125 | 0.194 | 0.228 | 0.302 |
| 16.00 | 0.089 | 0.133 | 0.196 | 0.232 | 0.270 |

The mean squared displacement of As, in Å²:

| Time (ps) | 300 K | 425 K | 550 K | 650 K | 775 K |
| --- | --- | --- | --- | --- | --- |
| 0.05 | 0.021 | 0.031 | 0.041 | 0.047 | 0.055 |
| 0.10 | 0.057 | 0.082 | 0.111 | 0.128 | 0.151 |
| 0.15 | 0.076 | 0.113 | 0.155 | 0.179 | 0.215 |
| 0.25 | 0.109 | 0.166 | 0.224 | 0.255 | 0.310 |
| 0.45 | 0.113 | 0.186 | 0.256 | 0.295 | 0.365 |
| 0.75 | 0.101 | 0.175 | 0.233 | 0.267 | 0.337 |
| 1.35 | 0.103 | 0.177 | 0.231 | 0.258 | 0.324 |
| 2.30 | 0.101 | 0.175 | 0.228 | 0.254 | 0.321 |
| 4.00 | 0.104 | 0.183 | 0.215 | 0.257 | 0.317 |
| 6.00 | 0.105 | 0.172 | 0.224 | 0.247 | 0.330 |
| 8.00 | 0.107 | 0.178 | 0.227 | 0.256 | 0.325 |
| 10.00 | 0.102 | 0.188 | 0.216 | 0.250 | 0.328 |
| 12.00 | 0.100 | 0.160 | 0.239 | 0.259 | 0.330 |
| 14.00 | 0.097 | 0.167 | 0.223 | 0.241 | 0.304 |
| 16.00 | 0.103 | 0.172 | 0.221 | 0.250 | 0.306 |

The mean squared displacement of Te, in Å²:

| Time (ps) | 300 K | 425 K | 550 K | 650 K | 775 K |
| --- | --- | --- | --- | --- | --- |
| 0.05 | 0.014 | 0.019 | 0.026 | 0.030 | 0.036 |
| 0.10 | 0.044 | 0.063 | 0.084 | 0.098 | 0.119 |
| 0.15 | 0.073 | 0.107 | 0.144 | 0.169 | 0.208 |
| 0.25 | 0.102 | 0.155 | 0.213 | 0.251 | 0.323 |
| 0.45 | 0.103 | 0.167 | 0.229 | 0.270 | 0.368 |
| 0.75 | 0.087 | 0.150 | 0.205 | 0.234 | 0.328 |
| 1.35 | 0.088 | 0.148 | 0.198 | 0.226 | 0.308 |
| 2.30 | 0.090 | 0.149 | 0.195 | 0.222 | 0.307 |
| 4.00 | 0.090 | 0.156 | 0.191 | 0.232 | 0.307 |
| 6.00 | 0.092 | 0.149 | 0.195 | 0.219 | 0.321 |
| 8.00 | 0.092 | 0.160 | 0.205 | 0.233 | 0.302 |
| 10.00 | 0.091 | 0.159 | 0.198 | 0.232 | 0.326 |
| 12.00 | 0.090 | 0.144 | 0.201 | 0.228 | 0.330 |
| 14.00 | 0.088 | 0.148 | 0.210 | 0.227 | 0.311 |
| 16.00 | 0.089 | 0.158 | 0.200 | 0.231 | 0.303 |

U is the variance of an atom's position along one direction, for the atoms that kept to one site, with their mean position over each picosecond within 1 Å of it, and B = 8π²U is the thermal factor that diffraction would measure. Their errors are from the scatter among copies of one site, and from how far the run was off its temperature, and are doubled, since the copies don't move independently. The counts and the furthest move compare an atom's mean position in the last picosecond with that in the first, so they leave out vibration and fast turning. D is a sixth of the slope of the mean squared displacement, between a tenth and four tenths of the run. It is resolved if it's over three times its error, from resampling the atoms, and ten atoms went beyond 2 Å, or if it's over twice its error and five went beyond 6 Å. The element then diffuses if two went beyond 6 Å, and otherwise D is an upper limit. Short of that, it changes place if any atom went beyond 2 Å, and strays if over a quarter of its atoms didn't keep to one site. Otherwise it vibrates, off its site if half its atoms ended over 0.5 Å from any.

| T (K) | Element | Atoms | Kept one site | Median from a site (Å) | U (Å²) | B (Å²) | Over 2 Å | Over 6 Å | Furthest (Å) | D (cm²/s) | Verdict |
| --- | --- | --- | --- | --- | --- | --- | --- | --- | --- | --- | --- |
| 300 | F | 32 | 32 | 0.06 | 0.0126 ± 0.0004 | 0.99 ± 0.03 | 0 | 0 | 0.1 | not resolved | vibrates |
| 300 | Mn | 32 | 32 | 0.06 | 0.0136 ± 0.0004 | 1.07 ± 0.03 | 0 | 0 | 0.1 | not resolved | vibrates |
| 300 | As | 32 | 32 | 0.11 | 0.0172 ± 0.0005 | 1.36 ± 0.04 | 0 | 0 | 0.3 | not resolved | vibrates |
| 300 | Te | 128 | 128 | 0.10 | 0.0149 ± 0.0004 | 1.17 ± 0.03 | 0 | 0 | 0.3 | not resolved | vibrates |
| 425 | F | 32 | 32 | 0.06 | 0.0203 ± 0.0007 | 1.60 ± 0.06 | 0 | 0 | 0.2 | not resolved | vibrates |
| 425 | Mn | 32 | 32 | 0.07 | 0.0212 ± 0.0008 | 1.67 ± 0.06 | 0 | 0 | 0.2 | not resolved | vibrates |
| 425 | As | 32 | 32 | 0.11 | 0.0298 ± 0.0010 | 2.35 ± 0.08 | 0 | 0 | 0.6 | not resolved | vibrates |
| 425 | Te | 128 | 128 | 0.10 | 0.0254 ± 0.0007 | 2.00 ± 0.05 | 0 | 0 | 0.6 | not resolved | vibrates |
| 550 | F | 32 | 32 | 0.05 | 0.0288 ± 0.0015 | 2.27 ± 0.12 | 0 | 0 | 0.1 | not resolved | vibrates |
| 550 | Mn | 32 | 32 | 0.07 | 0.0309 ± 0.0016 | 2.44 ± 0.13 | 0 | 0 | 0.2 | not resolved | vibrates |
| 550 | As | 32 | 32 | 0.10 | 0.0379 ± 0.0019 | 2.99 ± 0.15 | 0 | 0 | 0.4 | not resolved | vibrates |
| 550 | Te | 128 | 127 | 0.15 | 0.0332 ± 0.0015 | 2.62 ± 0.12 | 0 | 0 | 0.4 | not resolved | vibrates |
| 650 | F | 32 | 32 | 0.10 | 0.0340 ± 0.0009 | 2.68 ± 0.07 | 0 | 0 | 0.2 | not resolved | vibrates |
| 650 | Mn | 32 | 32 | 0.10 | 0.0368 ± 0.0008 | 2.91 ± 0.06 | 0 | 0 | 0.2 | not resolved | vibrates |
| 650 | As | 32 | 32 | 0.14 | 0.0429 ± 0.0008 | 3.39 ± 0.06 | 0 | 0 | 0.4 | not resolved | vibrates |
| 650 | Te | 128 | 128 | 0.12 | 0.0381 ± 0.0005 | 3.00 ± 0.04 | 0 | 0 | 0.4 | not resolved | vibrates |
| 775 | F | 32 | 32 | 0.09 | 0.0438 ± 0.0014 | 3.46 ± 0.11 | 0 | 0 | 0.3 | not resolved | vibrates |
| 775 | Mn | 32 | 32 | 0.11 | 0.0501 ± 0.0015 | 3.96 ± 0.12 | 0 | 0 | 0.3 | not resolved | vibrates |
| 775 | As | 32 | 32 | 0.13 | 0.0539 ± 0.0015 | 4.25 ± 0.12 | 0 | 0 | 0.5 | not resolved | vibrates |
| 775 | Te | 128 | 127 | 0.14 | 0.0517 ± 0.0011 | 4.08 ± 0.09 | 0 | 0 | 0.5 | not resolved | vibrates |

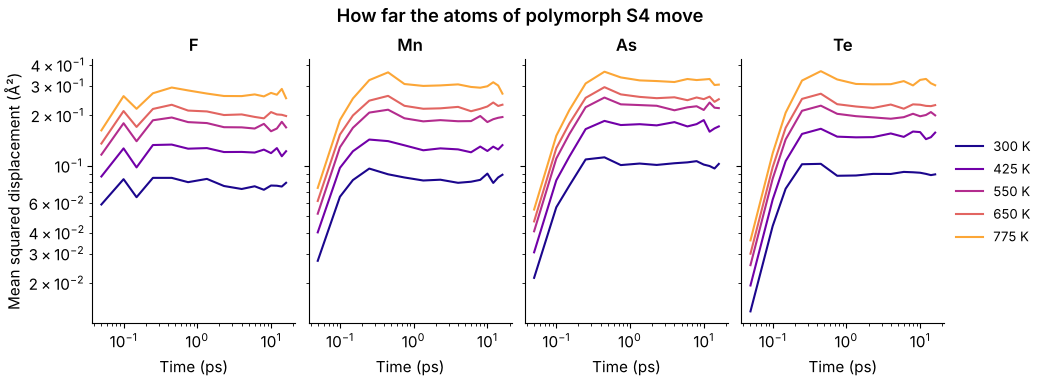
Each element's mean squared displacement against time in polymorph S4, with no defects put in. A level line is bounded motion, such as vibration or a group's turning, and one that keeps rising is hopping, diffusion or the sliding of layers or chains.

### Radial distributions

g(r) is the density of one element's atoms at a distance r from another's, over their mean density. It was gathered in the mean cell in steps of 0.05 Å, and is printed in steps of 0.1 Å from the first that isn't empty.

At 300 K:

| r (Å) | F–F | F–Mn | F–As | F–Te | Mn–Mn | Mn–As | Mn–Te | As–As | As–Te | Te–Te |
| --- | --- | --- | --- | --- | --- | --- | --- | --- | --- | --- |
| 1.95 | 0 | 3.14 | 0 | 0 | 0 | 0 | 0 | 0 | 0 | 0 |
| 2.05 | 0 | 27.24 | 0 | 0 | 0 | 0 | 0 | 0 | 0 | 0 |
| 2.15 | 0 | 40.19 | 0 | 0 | 0 | 0 | 0 | 0 | 0 | 0 |
| 2.25 | 0 | 19.11 | 0 | 0 | 0 | 0 | 0 | 0 | 0 | 0 |
| 2.35 | 0.03 | 4.36 | 0 | 0 | 0 | 0 | 0 | 0 | 0 | 0 |
| 2.45 | 0.69 | 0.89 | 0 | 0 | 0 | 0 | 0 | 0 | 0.15 | 0 |
| 2.55 | 4.86 | 0.18 | 0 | 0 | 0 | 0 | 0 | 0 | 2.37 | 0 |
| 2.65 | 13.35 | 0.04 | 0 | 0 | 0 | 0 | 0.19 | 0 | 5.45 | 0.03 |
| 2.75 | 13.66 | 0.02 | 0.02 | 0 | 0 | 0 | 1.54 | 0 | 4.37 | 0.53 |
| 2.85 | 5.90 | 0 | 0.16 | 0 | 0 | 0 | 3.39 | 0 | 2.41 | 1.54 |
| 2.95 | 1.23 | 0 | 0.51 | 0 | 0 | 0 | 3.33 | 0 | 1.85 | 1.82 |
| 3.05 | 0.18 | 0 | 1.34 | 0.01 | 0.02 | 0 | 2.22 | 0 | 1.70 | 1.44 |
| 3.15 | 0 | 0 | 1.79 | 0.11 | 1.28 | 0.01 | 1.15 | 0 | 1.63 | 1.24 |
| 3.25 | 0 | 0 | 1.67 | 0.43 | 5.71 | 0.04 | 0.49 | 0 | 1.45 | 1.09 |
| 3.35 | 0 | 0 | 1.12 | 1.40 | 10.50 | 0.39 | 0.18 | 0 | 0.97 | 0.81 |
| 3.45 | 0 | 0 | 0.44 | 2.69 | 6.63 | 1.18 | 0.09 | 0.20 | 0.63 | 0.76 |
| 3.55 | 0 | 0 | 0.11 | 4.03 | 1.57 | 2.30 | 0.05 | 0.60 | 0.45 | 0.85 |
| 3.65 | 0 | 0 | 0.03 | 4.59 | 0.25 | 3.36 | 0.08 | 1.80 | 0.33 | 0.97 |
| 3.75 | 0.01 | 0 | 0 | 3.95 | 0.05 | 2.20 | 0.26 | 3.13 | 0.15 | 0.92 |
| 3.85 | 0.11 | 0 | 0 | 2.59 | 0.09 | 1.07 | 0.58 | 4.15 | 0.06 | 0.98 |
| 3.95 | 0.91 | 0 | 0 | 1.64 | 1.04 | 0.36 | 0.93 | 5.42 | 0.12 | 1.50 |
| 4.05 | 4.11 | 0 | 0 | 1.03 | 3.91 | 0.09 | 1.32 | 6.26 | 0.29 | 2.29 |
| 4.15 | 6.41 | 0 | 0.02 | 0.73 | 6.57 | 0.01 | 1.53 | 6.10 | 0.55 | 2.80 |
| 4.25 | 3.93 | 0 | 0.04 | 0.60 | 3.81 | 0 | 1.77 | 4.47 | 0.64 | 2.67 |
| 4.35 | 1.35 | 0.05 | 0.16 | 0.47 | 1.33 | 0.02 | 2.02 | 2.37 | 0.72 | 2.06 |
| 4.45 | 0.15 | 0.48 | 0.32 | 0.33 | 0.22 | 0.07 | 2.09 | 1.06 | 0.73 | 1.38 |
| 4.55 | 0.01 | 2.17 | 0.50 | 0.22 | 0.01 | 0.19 | 1.72 | 0.28 | 0.82 | 0.97 |
| 4.65 | 0 | 4.37 | 0.61 | 0.10 | 0 | 0.47 | 1.11 | 0.10 | 1.22 | 0.76 |
| 4.75 | 0 | 3.87 | 0.72 | 0.06 | 0 | 1.01 | 0.82 | 0.02 | 1.69 | 0.58 |
| 4.85 | 0 | 1.93 | 0.94 | 0.10 | 0 | 1.48 | 0.99 | 0 | 1.98 | 0.35 |
| 4.95 | 0 | 0.36 | 1.66 | 0.34 | 0 | 1.73 | 1.51 | 0 | 1.86 | 0.24 |
| 5.05 | 0 | 0.08 | 2.25 | 0.57 | 0 | 1.56 | 1.79 | 0 | 1.42 | 0.16 |
| 5.15 | 0 | 0 | 2.72 | 0.81 | 0 | 1.21 | 1.74 | 0 | 1.06 | 0.12 |
| 5.25 | 0 | 0 | 2.30 | 1.16 | 0 | 0.73 | 1.42 | 0 | 0.77 | 0.11 |
| 5.35 | 0 | 0 | 1.42 | 1.47 | 0 | 0.30 | 0.82 | 0 | 0.59 | 0.11 |
| 5.45 | 0 | 0 | 0.63 | 1.62 | 0 | 0.21 | 0.40 | 0 | 0.47 | 0.17 |
| 5.55 | 0 | 0 | 0.39 | 1.47 | 0 | 0.24 | 0.18 | 0 | 0.42 | 0.36 |
| 5.65 | 0 | 0 | 0.48 | 1.17 | 0 | 0.56 | 0.31 | 0 | 0.55 | 0.68 |
| 5.75 | 0 | 0 | 0.76 | 0.88 | 0 | 0.90 | 0.66 | 0 | 0.95 | 1.05 |
| 5.85 | 0 | 0 | 0.92 | 0.68 | 0 | 1.36 | 1.00 | 0 | 1.38 | 1.31 |
| 5.95 | 0 | 0.08 | 1.09 | 0.62 | 0 | 1.30 | 1.10 | 0.03 | 1.55 | 1.53 |

At 425 K:

| r (Å) | F–F | F–Mn | F–As | F–Te | Mn–Mn | Mn–As | Mn–Te | As–As | As–Te | Te–Te |
| --- | --- | --- | --- | --- | --- | --- | --- | --- | --- | --- |
| 1.85 | 0 | 0.16 | 0 | 0 | 0 | 0 | 0 | 0 | 0 | 0 |
| 1.95 | 0 | 6.68 | 0 | 0 | 0 | 0 | 0 | 0 | 0 | 0 |
| 2.05 | 0 | 27.52 | 0 | 0 | 0 | 0 | 0 | 0 | 0 | 0 |
| 2.15 | 0 | 33.11 | 0 | 0 | 0 | 0 | 0 | 0 | 0 | 0 |
| 2.25 | 0 | 17.91 | 0 | 0 | 0 | 0 | 0 | 0 | 0 | 0 |
| 2.35 | 0.10 | 6.79 | 0 | 0 | 0 | 0 | 0 | 0 | 0 | 0 |
| 2.45 | 1.04 | 2.43 | 0 | 0 | 0 | 0 | 0 | 0 | 0.28 | 0 |
| 2.55 | 4.87 | 0.50 | 0 | 0 | 0 | 0 | 0.02 | 0 | 2.43 | 0 |
| 2.65 | 11.65 | 0.15 | 0 | 0 | 0 | 0 | 0.37 | 0 | 4.50 | 0.05 |
| 2.75 | 12.11 | 0.05 | 0.05 | 0 | 0 | 0 | 1.61 | 0 | 4.24 | 0.59 |
| 2.85 | 6.89 | 0.01 | 0.26 | 0 | 0 | 0 | 2.94 | 0 | 2.96 | 1.47 |
| 2.95 | 2.43 | 0.02 | 0.50 | 0 | 0.02 | 0 | 3.11 | 0 | 2.25 | 1.66 |
| 3.05 | 0.54 | 0 | 1.15 | 0.03 | 0.24 | 0.02 | 2.20 | 0 | 1.90 | 1.57 |
| 3.15 | 0.06 | 0 | 1.52 | 0.16 | 1.68 | 0.03 | 1.20 | 0 | 1.50 | 1.22 |
| 3.25 | 0 | 0 | 1.46 | 0.54 | 5.35 | 0.15 | 0.64 | 0 | 1.23 | 1.06 |
| 3.35 | 0 | 0 | 1.09 | 1.52 | 8.47 | 0.53 | 0.26 | 0.03 | 0.96 | 0.85 |
| 3.45 | 0 | 0 | 0.70 | 2.73 | 6.56 | 1.28 | 0.13 | 0.09 | 0.68 | 0.84 |
| 3.55 | 0 | 0 | 0.29 | 3.82 | 2.83 | 2.12 | 0.09 | 0.55 | 0.47 | 0.91 |
| 3.65 | 0.01 | 0 | 0.08 | 4.14 | 0.72 | 2.72 | 0.12 | 1.35 | 0.28 | 0.92 |
| 3.75 | 0.04 | 0 | 0.04 | 3.59 | 0.05 | 2.00 | 0.26 | 2.69 | 0.17 | 1.00 |
| 3.85 | 0.36 | 0 | 0.01 | 2.67 | 0.35 | 1.37 | 0.47 | 4.77 | 0.12 | 1.20 |
| 3.95 | 1.81 | 0 | 0.01 | 1.78 | 1.61 | 0.52 | 0.84 | 6.34 | 0.15 | 1.65 |
| 4.05 | 4.54 | 0 | 0.01 | 1.27 | 4.27 | 0.22 | 1.21 | 6.26 | 0.24 | 2.19 |
| 4.15 | 4.99 | 0 | 0.10 | 0.86 | 5.78 | 0.07 | 1.48 | 5.79 | 0.38 | 2.50 |
| 4.25 | 3.54 | 0.01 | 0.13 | 0.58 | 3.29 | 0.02 | 1.83 | 4.16 | 0.57 | 2.40 |
| 4.35 | 1.46 | 0.20 | 0.27 | 0.42 | 1.50 | 0.08 | 2.05 | 2.28 | 0.66 | 1.91 |
| 4.45 | 0.32 | 0.82 | 0.32 | 0.32 | 0.29 | 0.20 | 2.01 | 1.30 | 0.90 | 1.50 |
| 4.55 | 0.08 | 2.38 | 0.50 | 0.24 | 0.05 | 0.37 | 1.60 | 0.31 | 0.98 | 1.09 |
| 4.65 | 0.02 | 3.57 | 0.59 | 0.17 | 0.01 | 0.68 | 1.19 | 0.11 | 1.36 | 0.77 |
| 4.75 | 0 | 3.49 | 0.69 | 0.10 | 0 | 1.20 | 1.00 | 0.01 | 1.60 | 0.59 |
| 4.85 | 0 | 2.09 | 0.94 | 0.13 | 0 | 1.24 | 1.20 | 0.02 | 1.81 | 0.40 |
| 4.95 | 0 | 0.60 | 1.23 | 0.28 | 0 | 1.38 | 1.44 | 0 | 1.63 | 0.26 |
| 5.05 | 0 | 0.19 | 2.11 | 0.47 | 0 | 1.42 | 1.71 | 0 | 1.39 | 0.17 |
| 5.15 | 0 | 0.03 | 2.30 | 0.78 | 0 | 1.08 | 1.69 | 0 | 1.10 | 0.14 |
| 5.25 | 0 | 0 | 2.26 | 1.11 | 0 | 0.70 | 1.38 | 0 | 0.89 | 0.13 |
| 5.35 | 0 | 0 | 1.73 | 1.51 | 0 | 0.43 | 0.84 | 0 | 0.76 | 0.15 |
| 5.45 | 0 | 0 | 0.99 | 1.60 | 0 | 0.32 | 0.46 | 0 | 0.61 | 0.24 |
| 5.55 | 0 | 0 | 0.67 | 1.50 | 0 | 0.37 | 0.29 | 0 | 0.55 | 0.44 |
| 5.65 | 0 | 0 | 0.56 | 1.19 | 0 | 0.51 | 0.34 | 0 | 0.61 | 0.71 |
| 5.75 | 0 | 0.01 | 0.67 | 0.91 | 0 | 0.87 | 0.61 | 0.01 | 0.84 | 1.03 |
| 5.85 | 0 | 0.05 | 0.92 | 0.75 | 0 | 1.16 | 0.86 | 0.02 | 1.16 | 1.29 |
| 5.95 | 0.01 | 0.29 | 0.99 | 0.64 | 0 | 1.16 | 0.96 | 0.08 | 1.32 | 1.40 |

At 550 K:

| r (Å) | F–F | F–Mn | F–As | F–Te | Mn–Mn | Mn–As | Mn–Te | As–As | As–Te | Te–Te |
| --- | --- | --- | --- | --- | --- | --- | --- | --- | --- | --- |
| 1.85 | 0 | 0.61 | 0 | 0 | 0 | 0 | 0 | 0 | 0 | 0 |
| 1.95 | 0 | 8.69 | 0 | 0 | 0 | 0 | 0 | 0 | 0 | 0 |
| 2.05 | 0 | 27.44 | 0 | 0 | 0 | 0 | 0 | 0 | 0 | 0 |
| 2.15 | 0 | 29.09 | 0 | 0 | 0 | 0 | 0 | 0 | 0 | 0 |
| 2.25 | 0 | 18.59 | 0 | 0 | 0 | 0 | 0 | 0 | 0 | 0 |
| 2.35 | 0.13 | 7.47 | 0 | 0 | 0 | 0 | 0 | 0 | 0.01 | 0 |
| 2.45 | 2.09 | 2.77 | 0 | 0 | 0 | 0 | 0 | 0 | 0.41 | 0 |
| 2.55 | 5.79 | 0.98 | 0 | 0 | 0 | 0 | 0.05 | 0 | 2.49 | 0 |
| 2.65 | 11.41 | 0.23 | 0.03 | 0 | 0 | 0 | 0.49 | 0 | 4.46 | 0.10 |
| 2.75 | 11.57 | 0.16 | 0.13 | 0 | 0 | 0 | 1.53 | 0 | 4.23 | 0.67 |
| 2.85 | 5.49 | 0.06 | 0.31 | 0 | 0 | 0 | 3.00 | 0 | 2.96 | 1.38 |
| 2.95 | 2.64 | 0.03 | 0.53 | 0.02 | 0.06 | 0.01 | 2.76 | 0 | 2.30 | 1.58 |
| 3.05 | 0.99 | 0.02 | 0.86 | 0.06 | 0.36 | 0.01 | 2.00 | 0 | 1.81 | 1.44 |
| 3.15 | 0.21 | 0.01 | 1.29 | 0.26 | 1.62 | 0.12 | 1.24 | 0.04 | 1.48 | 1.19 |
| 3.25 | 0.03 | 0 | 1.20 | 0.75 | 4.98 | 0.29 | 0.74 | 0 | 1.17 | 1.04 |
| 3.35 | 0.02 | 0 | 1.13 | 1.48 | 7.93 | 0.57 | 0.40 | 0.10 | 0.93 | 0.95 |
| 3.45 | 0 | 0 | 0.77 | 2.53 | 6.38 | 1.34 | 0.20 | 0.33 | 0.64 | 0.87 |
| 3.55 | 0 | 0 | 0.47 | 3.35 | 3.32 | 1.77 | 0.17 | 0.74 | 0.51 | 0.90 |
| 3.65 | 0 | 0 | 0.25 | 3.72 | 1.00 | 2.25 | 0.19 | 1.60 | 0.34 | 0.88 |
| 3.75 | 0.16 | 0 | 0.06 | 3.44 | 0.46 | 1.94 | 0.31 | 2.87 | 0.23 | 1.06 |
| 3.85 | 0.80 | 0 | 0.03 | 2.71 | 0.79 | 1.43 | 0.47 | 5.12 | 0.15 | 1.34 |
| 3.95 | 2.34 | 0 | 0.03 | 2.08 | 2.01 | 0.74 | 0.79 | 6.01 | 0.16 | 1.75 |
| 4.05 | 4.19 | 0 | 0.03 | 1.48 | 4.49 | 0.38 | 1.14 | 6.14 | 0.26 | 2.06 |
| 4.15 | 4.60 | 0.02 | 0.09 | 0.95 | 4.46 | 0.15 | 1.45 | 5.16 | 0.35 | 2.33 |
| 4.25 | 2.97 | 0.05 | 0.20 | 0.66 | 3.44 | 0.11 | 1.72 | 3.70 | 0.48 | 2.23 |
| 4.35 | 1.65 | 0.37 | 0.29 | 0.44 | 1.45 | 0.14 | 1.82 | 2.44 | 0.65 | 1.91 |
| 4.45 | 0.49 | 1.07 | 0.39 | 0.37 | 0.57 | 0.25 | 1.91 | 1.34 | 0.85 | 1.47 |
| 4.55 | 0.19 | 2.51 | 0.44 | 0.28 | 0.10 | 0.44 | 1.66 | 0.55 | 1.01 | 1.16 |
| 4.65 | 0.03 | 3.32 | 0.64 | 0.20 | 0.03 | 0.69 | 1.35 | 0.24 | 1.39 | 0.86 |
| 4.75 | 0 | 3.15 | 0.73 | 0.16 | 0 | 1.05 | 1.24 | 0.07 | 1.48 | 0.64 |
| 4.85 | 0 | 1.87 | 1.06 | 0.19 | 0 | 1.14 | 1.34 | 0.06 | 1.65 | 0.43 |
| 4.95 | 0 | 0.84 | 1.25 | 0.33 | 0 | 1.32 | 1.49 | 0.01 | 1.56 | 0.31 |
| 5.05 | 0 | 0.25 | 1.90 | 0.54 | 0 | 1.23 | 1.61 | 0.01 | 1.39 | 0.22 |
| 5.15 | 0 | 0.07 | 2.08 | 0.76 | 0 | 1.00 | 1.54 | 0.01 | 1.17 | 0.17 |
| 5.25 | 0 | 0.02 | 2.02 | 1.07 | 0 | 0.79 | 1.32 | 0 | 0.97 | 0.15 |
| 5.35 | 0 | 0 | 1.63 | 1.30 | 0 | 0.55 | 0.87 | 0 | 0.81 | 0.18 |
| 5.45 | 0 | 0 | 1.11 | 1.45 | 0 | 0.50 | 0.54 | 0 | 0.70 | 0.29 |
| 5.55 | 0 | 0 | 0.84 | 1.40 | 0 | 0.40 | 0.40 | 0 | 0.64 | 0.45 |
| 5.65 | 0 | 0.01 | 0.76 | 1.20 | 0 | 0.65 | 0.39 | 0 | 0.69 | 0.70 |
| 5.75 | 0 | 0.04 | 0.77 | 1.03 | 0 | 0.76 | 0.59 | 0 | 0.85 | 0.94 |
| 5.85 | 0.01 | 0.13 | 0.88 | 0.82 | 0 | 0.89 | 0.74 | 0 | 1.04 | 1.16 |
| 5.95 | 0.03 | 0.50 | 1.02 | 0.70 | 0 | 1.05 | 0.91 | 0.09 | 1.26 | 1.32 |

At 650 K:

| r (Å) | F–F | F–Mn | F–As | F–Te | Mn–Mn | Mn–As | Mn–Te | As–As | As–Te | Te–Te |
| --- | --- | --- | --- | --- | --- | --- | --- | --- | --- | --- |
| 1.75 | 0 | 0.03 | 0 | 0 | 0 | 0 | 0 | 0 | 0 | 0 |
| 1.85 | 0 | 0.83 | 0 | 0 | 0 | 0 | 0 | 0 | 0 | 0 |
| 1.95 | 0 | 10.29 | 0 | 0 | 0 | 0 | 0 | 0 | 0 | 0 |
| 2.05 | 0 | 26.09 | 0 | 0 | 0 | 0 | 0 | 0 | 0 | 0 |
| 2.15 | 0 | 26.16 | 0 | 0 | 0 | 0 | 0 | 0 | 0 | 0 |
| 2.25 | 0.04 | 17.56 | 0 | 0 | 0 | 0 | 0 | 0 | 0 | 0 |
| 2.35 | 0.27 | 8.25 | 0 | 0 | 0 | 0 | 0 | 0 | 0.02 | 0 |
| 2.45 | 1.82 | 3.43 | 0 | 0 | 0 | 0 | 0.01 | 0 | 0.54 | 0 |
| 2.55 | 5.75 | 1.47 | 0 | 0 | 0 | 0 | 0.09 | 0 | 2.45 | 0.01 |
| 2.65 | 9.50 | 0.77 | 0.03 | 0 | 0 | 0 | 0.58 | 0 | 4.33 | 0.15 |
| 2.75 | 9.33 | 0.26 | 0.16 | 0 | 0 | 0 | 1.70 | 0 | 4.14 | 0.69 |
| 2.85 | 7.00 | 0.15 | 0.38 | 0 | 0 | 0 | 2.70 | 0 | 2.91 | 1.36 |
| 2.95 | 3.64 | 0.11 | 0.65 | 0.03 | 0 | 0 | 2.62 | 0 | 2.05 | 1.50 |
| 3.05 | 1.67 | 0.01 | 1.08 | 0.11 | 0.60 | 0.04 | 2.04 | 0.02 | 1.72 | 1.38 |
| 3.15 | 0.57 | 0.06 | 1.11 | 0.31 | 1.54 | 0.15 | 1.22 | 0 | 1.52 | 1.22 |
| 3.25 | 0.11 | 0 | 1.20 | 0.79 | 4.88 | 0.35 | 0.72 | 0.02 | 1.28 | 1.06 |
| 3.35 | 0.05 | 0.01 | 1.15 | 1.66 | 6.36 | 0.77 | 0.43 | 0.16 | 1.04 | 0.96 |
| 3.45 | 0 | 0 | 0.69 | 2.51 | 5.83 | 1.39 | 0.26 | 0.35 | 0.81 | 0.90 |
| 3.55 | 0.02 | 0.01 | 0.36 | 3.20 | 3.92 | 1.87 | 0.21 | 1.06 | 0.52 | 0.89 |
| 3.65 | 0.11 | 0 | 0.20 | 3.54 | 1.87 | 2.04 | 0.22 | 2.08 | 0.33 | 1.01 |
| 3.75 | 0.22 | 0 | 0.13 | 3.22 | 0.71 | 1.72 | 0.35 | 3.00 | 0.22 | 1.10 |
| 3.85 | 0.86 | 0 | 0.03 | 2.74 | 0.97 | 1.35 | 0.58 | 4.63 | 0.19 | 1.37 |
| 3.95 | 2.24 | 0 | 0.08 | 2.18 | 2.24 | 0.71 | 0.79 | 5.36 | 0.19 | 1.72 |
| 4.05 | 4.02 | 0.01 | 0.05 | 1.48 | 4.17 | 0.43 | 1.09 | 5.90 | 0.26 | 2.09 |
| 4.15 | 3.92 | 0.01 | 0.12 | 1.03 | 4.18 | 0.29 | 1.46 | 4.69 | 0.36 | 2.14 |
| 4.25 | 3.04 | 0.09 | 0.21 | 0.74 | 3.12 | 0.16 | 1.63 | 3.91 | 0.50 | 2.15 |
| 4.35 | 1.85 | 0.36 | 0.31 | 0.47 | 1.66 | 0.21 | 1.79 | 2.42 | 0.61 | 1.83 |
| 4.45 | 0.82 | 1.12 | 0.34 | 0.33 | 0.80 | 0.32 | 1.74 | 1.55 | 0.82 | 1.53 |
| 4.55 | 0.22 | 2.28 | 0.41 | 0.26 | 0.29 | 0.50 | 1.60 | 0.91 | 1.10 | 1.19 |
| 4.65 | 0.07 | 2.97 | 0.57 | 0.20 | 0.03 | 0.79 | 1.41 | 0.24 | 1.28 | 0.91 |
| 4.75 | 0 | 2.89 | 0.78 | 0.19 | 0 | 0.90 | 1.37 | 0.14 | 1.48 | 0.64 |
| 4.85 | 0.02 | 1.93 | 1.03 | 0.20 | 0 | 1.08 | 1.35 | 0.10 | 1.59 | 0.46 |
| 4.95 | 0 | 1.10 | 1.48 | 0.32 | 0 | 1.06 | 1.42 | 0.02 | 1.61 | 0.31 |
| 5.05 | 0 | 0.52 | 1.77 | 0.53 | 0 | 1.14 | 1.57 | 0.01 | 1.40 | 0.23 |
| 5.15 | 0 | 0.15 | 2.03 | 0.72 | 0 | 1.06 | 1.50 | 0 | 1.18 | 0.18 |
| 5.25 | 0 | 0.04 | 1.91 | 1.06 | 0 | 0.85 | 1.23 | 0 | 0.94 | 0.18 |
| 5.35 | 0 | 0 | 1.64 | 1.31 | 0 | 0.65 | 0.95 | 0 | 0.80 | 0.22 |
| 5.45 | 0 | 0.01 | 1.18 | 1.41 | 0 | 0.51 | 0.65 | 0 | 0.73 | 0.31 |
| 5.55 | 0 | 0 | 0.93 | 1.40 | 0 | 0.51 | 0.47 | 0 | 0.68 | 0.47 |
| 5.65 | 0 | 0.01 | 0.77 | 1.22 | 0 | 0.55 | 0.46 | 0 | 0.71 | 0.67 |
| 5.75 | 0 | 0.04 | 0.80 | 1.03 | 0 | 0.85 | 0.55 | 0.03 | 0.85 | 0.93 |
| 5.85 | 0.01 | 0.21 | 0.79 | 0.88 | 0 | 0.89 | 0.75 | 0.05 | 1.05 | 1.17 |
| 5.95 | 0.04 | 0.55 | 1.00 | 0.74 | 0.01 | 1.02 | 0.83 | 0.13 | 1.20 | 1.27 |

At 775 K:

| r (Å) | F–F | F–Mn | F–As | F–Te | Mn–Mn | Mn–As | Mn–Te | As–As | As–Te | Te–Te |
| --- | --- | --- | --- | --- | --- | --- | --- | --- | --- | --- |
| 1.75 | 0 | 0.03 | 0 | 0 | 0 | 0 | 0 | 0 | 0 | 0 |
| 1.85 | 0 | 1.25 | 0 | 0 | 0 | 0 | 0 | 0 | 0 | 0 |
| 1.95 | 0 | 11.79 | 0 | 0 | 0 | 0 | 0 | 0 | 0 | 0 |
| 2.05 | 0 | 24.03 | 0 | 0 | 0 | 0 | 0 | 0 | 0 | 0 |
| 2.15 | 0 | 25.29 | 0 | 0 | 0 | 0 | 0 | 0 | 0 | 0 |
| 2.25 | 0.11 | 16.80 | 0 | 0 | 0 | 0 | 0 | 0 | 0 | 0 |
| 2.35 | 0.47 | 8.88 | 0 | 0 | 0 | 0 | 0 | 0 | 0.02 | 0 |
| 2.45 | 2.34 | 3.84 | 0 | 0 | 0 | 0 | 0.03 | 0 | 0.51 | 0 |
| 2.55 | 5.59 | 2.16 | 0.01 | 0 | 0 | 0 | 0.15 | 0 | 2.66 | 0.01 |
| 2.65 | 8.18 | 1.00 | 0.05 | 0 | 0 | 0 | 0.79 | 0 | 4.30 | 0.21 |
| 2.75 | 9.37 | 0.39 | 0.14 | 0 | 0 | 0 | 1.90 | 0 | 4.04 | 0.71 |
| 2.85 | 6.64 | 0.22 | 0.29 | 0.01 | 0.07 | 0 | 2.41 | 0 | 2.86 | 1.34 |
| 2.95 | 4.03 | 0.12 | 0.68 | 0.03 | 0.17 | 0.01 | 2.44 | 0 | 2.25 | 1.45 |
| 3.05 | 1.94 | 0.05 | 1.00 | 0.16 | 0.46 | 0.09 | 1.77 | 0 | 1.84 | 1.30 |
| 3.15 | 0.78 | 0.05 | 1.01 | 0.44 | 2.25 | 0.20 | 1.20 | 0.04 | 1.49 | 1.16 |
| 3.25 | 0.25 | 0.04 | 1.13 | 0.89 | 4.49 | 0.35 | 0.80 | 0.16 | 1.13 | 1.01 |
| 3.35 | 0.17 | 0 | 1.03 | 1.65 | 6.14 | 0.73 | 0.47 | 0.40 | 1.00 | 0.93 |
| 3.45 | 0.03 | 0.01 | 0.70 | 2.20 | 5.42 | 1.32 | 0.31 | 0.68 | 0.73 | 0.94 |
| 3.55 | 0.05 | 0 | 0.49 | 2.95 | 3.99 | 1.69 | 0.25 | 1.33 | 0.53 | 0.92 |
| 3.65 | 0.18 | 0 | 0.36 | 3.24 | 2.01 | 1.74 | 0.32 | 2.29 | 0.38 | 0.97 |
| 3.75 | 0.41 | 0 | 0.18 | 3.21 | 1.00 | 1.65 | 0.46 | 3.47 | 0.27 | 1.23 |
| 3.85 | 1.04 | 0 | 0.08 | 2.75 | 1.34 | 1.31 | 0.59 | 4.59 | 0.21 | 1.45 |
| 3.95 | 2.00 | 0 | 0.05 | 2.30 | 2.15 | 0.96 | 0.81 | 5.04 | 0.24 | 1.75 |
| 4.05 | 3.42 | 0.01 | 0.10 | 1.73 | 3.27 | 0.54 | 1.09 | 5.13 | 0.29 | 1.94 |
| 4.15 | 3.47 | 0.04 | 0.17 | 1.19 | 3.68 | 0.33 | 1.40 | 4.38 | 0.39 | 2.03 |
| 4.25 | 3.12 | 0.19 | 0.19 | 0.74 | 3.30 | 0.27 | 1.60 | 3.54 | 0.50 | 2.07 |
| 4.35 | 1.97 | 0.57 | 0.22 | 0.54 | 1.98 | 0.22 | 1.78 | 2.43 | 0.63 | 1.83 |
| 4.45 | 1.12 | 1.09 | 0.32 | 0.37 | 1.06 | 0.30 | 1.70 | 1.73 | 0.90 | 1.49 |
| 4.55 | 0.35 | 1.91 | 0.35 | 0.24 | 0.38 | 0.54 | 1.45 | 0.95 | 1.05 | 1.25 |
| 4.65 | 0.22 | 2.71 | 0.50 | 0.21 | 0.18 | 0.76 | 1.36 | 0.52 | 1.19 | 0.96 |
| 4.75 | 0.07 | 2.71 | 0.76 | 0.24 | 0.06 | 0.84 | 1.43 | 0.25 | 1.43 | 0.68 |
| 4.85 | 0.02 | 1.90 | 0.97 | 0.27 | 0.01 | 0.98 | 1.43 | 0.11 | 1.44 | 0.51 |
| 4.95 | 0.02 | 1.34 | 1.21 | 0.39 | 0.01 | 1.05 | 1.41 | 0.06 | 1.42 | 0.40 |
| 5.05 | 0 | 0.61 | 1.72 | 0.55 | 0.01 | 0.98 | 1.42 | 0.02 | 1.30 | 0.28 |
| 5.15 | 0 | 0.26 | 1.88 | 0.69 | 0 | 0.87 | 1.39 | 0.01 | 1.22 | 0.22 |
| 5.25 | 0 | 0.13 | 1.80 | 0.96 | 0 | 0.88 | 1.24 | 0.01 | 0.98 | 0.22 |
| 5.35 | 0 | 0.04 | 1.75 | 1.12 | 0 | 0.80 | 0.99 | 0.01 | 0.85 | 0.23 |
| 5.45 | 0 | 0.01 | 1.43 | 1.32 | 0 | 0.75 | 0.75 | 0.01 | 0.82 | 0.32 |
| 5.55 | 0 | 0 | 1.15 | 1.34 | 0 | 0.75 | 0.65 | 0 | 0.73 | 0.47 |
| 5.65 | 0.01 | 0.04 | 0.81 | 1.27 | 0 | 0.73 | 0.56 | 0.01 | 0.82 | 0.65 |
| 5.75 | 0.01 | 0.09 | 0.88 | 1.06 | 0 | 0.78 | 0.63 | 0.03 | 0.88 | 0.88 |
| 5.85 | 0.02 | 0.27 | 0.80 | 0.97 | 0.01 | 0.87 | 0.71 | 0.05 | 1.08 | 1.05 |
| 5.95 | 0.07 | 0.53 | 0.93 | 0.83 | 0.01 | 0.86 | 0.78 | 0.08 | 1.24 | 1.24 |

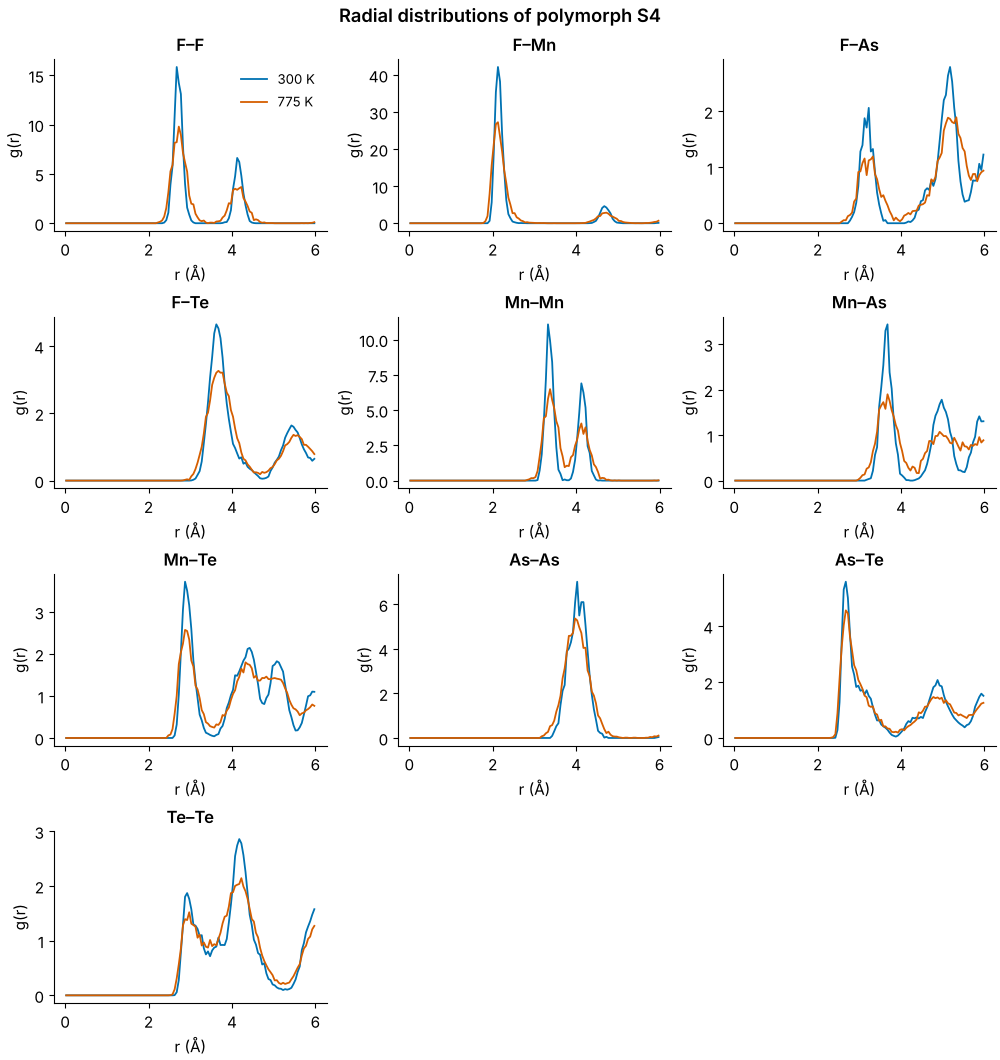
The radial distribution of each pair of elements in polymorph S4, at 300 and 775 K.

The number of neighbours is the integral of 4πr²ρ g(r) out to the minimum after the first peak, on the finer steps. A peak under 0.8 doesn't count, and a pair is left out unless g(r), smoothed, then falls to under 1 and under 0.6 of the peak within the range gathered.

| T (K) | Pair | Peak (Å) | Height | Minimum (Å) | Of the second round the first | Of the first round the second |
| --- | --- | --- | --- | --- | --- | --- |
| 300 | F–F | 2.68 | 15.8 | 3.25 | 2.00 | 2.00 |
| 425 | F–F | 2.68 | 14.0 | 3.35 | 2.00 | 2.00 |
| 550 | F–F | 2.73 | 12.7 | 3.50 | 2.00 | 2.00 |
| 650 | F–F | 2.68 | 10.0 | 3.50 | 2.00 | 2.00 |
| 775 | F–F | 2.73 | 9.8 | 3.50 | 2.00 | 2.00 |
| 300 | F–Mn | 2.12 | 42.2 | 2.95 | 3.00 | 3.00 |
| 425 | F–Mn | 2.12 | 36.4 | 3.15 | 3.00 | 3.00 |
| 550 | F–Mn | 2.12 | 31.5 | 3.30 | 3.00 | 3.00 |
| 650 | F–Mn | 2.08 | 31.1 | 3.70 | 3.00 | 3.00 |
| 775 | F–Mn | 2.12 | 27.2 | 3.65 | 3.00 | 3.00 |
| 300 | F–As | 3.23 | 2.1 | 3.80 | 0.50 | 0.50 |
| 425 | F–As | 3.18 | 1.7 | 4.00 | 0.50 | 0.50 |
| 550 | F–As | 3.18 | 1.6 | 3.90 | 0.50 | 0.50 |
| 650 | F–As | 3.33 | 1.2 | 3.90 | 0.50 | 0.50 |
| 775 | F–As | 3.33 | 1.2 | 3.95 | 0.50 | 0.50 |
| 300 | F–Te | 3.62 | 4.6 | 4.75 | 9.49 | 2.37 |
| 425 | F–Te | 3.62 | 4.2 | 4.80 | 9.49 | 2.37 |
| 550 | F–Te | 3.68 | 3.7 | 4.75 | 9.42 | 2.36 |
| 650 | F–Te | 3.62 | 3.6 | 4.80 | 9.46 | 2.37 |
| 775 | F–Te | 3.68 | 3.3 | 4.70 | 9.34 | 2.33 |
| 300 | Mn–Mn | 3.33 | 11.1 | 3.80 | 2.00 | 2.00 |
| 425 | Mn–Mn | 3.33 | 8.5 | 3.80 | 2.00 | 2.00 |
| 550 | Mn–Mn | 3.38 | 8.1 | 3.80 | 2.01 | 2.01 |
| 650 | Mn–Mn | 3.38 | 7.2 | 3.80 | 1.99 | 1.99 |
| 300 | Mn–As | 3.68 | 3.4 | 4.25 | 1.00 | 1.00 |
| 425 | Mn–As | 3.68 | 2.7 | 4.25 | 1.00 | 1.00 |
| 550 | Mn–As | 3.68 | 2.3 | 4.30 | 1.00 | 1.00 |
| 650 | Mn–As | 3.62 | 2.2 | 4.30 | 1.02 | 1.02 |
| 775 | Mn–As | 3.68 | 1.9 | 4.40 | 1.04 | 1.04 |
| 300 | Mn–Te | 2.88 | 3.7 | 3.60 | 3.01 | 0.75 |
| 425 | Mn–Te | 2.93 | 3.3 | 3.55 | 2.98 | 0.75 |
| 550 | Mn–Te | 2.88 | 3.1 | 3.60 | 2.99 | 0.75 |
| 650 | Mn–Te | 2.88 | 3.0 | 3.60 | 2.99 | 0.75 |
| 775 | Mn–Te | 2.88 | 2.6 | 3.60 | 2.94 | 0.74 |
| 300 | As–As | 4.03 | 7.0 | 4.90 | 4.00 | 4.00 |
| 425 | As–As | 4.12 | 6.5 | 5.00 | 4.00 | 4.00 |
| 550 | As–As | 3.98 | 6.6 | 5.30 | 4.00 | 4.00 |
| 650 | As–As | 4.08 | 6.2 | 5.25 | 4.00 | 4.00 |
| 775 | As–As | 3.98 | 5.4 | 5.60 | 4.00 | 4.00 |
| 300 | As–Te | 2.68 | 5.6 | 3.90 | 5.51 | 1.38 |
| 425 | As–Te | 2.68 | 4.7 | 3.90 | 5.51 | 1.38 |
| 550 | As–Te | 2.68 | 4.7 | 3.90 | 5.49 | 1.37 |
| 650 | As–Te | 2.68 | 4.5 | 3.90 | 5.50 | 1.38 |
| 775 | As–Te | 2.68 | 4.6 | 3.90 | 5.48 | 1.37 |
| 300 | Te–Te | 2.93 | 1.9 | 3.50 | 2.40 | 2.40 |
| 425 | Te–Te | 2.93 | 1.7 | 3.50 | 2.41 | 2.41 |
| 550 | Te–Te | 2.98 | 1.6 | 3.55 | 2.51 | 2.51 |

### Vibrational spectra

Each element's spectrum is the power of the Fourier transform of its velocities, in overlapping windows of 4 ps, with the frequencies corrected for the time step. For comparison the 672 harmonic modes of the same box were found at 0 K by finite displacements, up to 11.9 THz, and 2 of them are imaginary, down to 0.53i THz. Those are counted as real here. The difference between the two is from expansion and anharmonic motion.

The spectrum of F in 1/THz, smoothed by a Gaussian of σ = 0.15 THz, up to 13.6 THz and without the empty rows:

| THz | Harmonic | 300 K | 425 K | 550 K | 650 K | 775 K |
| --- | --- | --- | --- | --- | --- | --- |
| 0.12 | 0.002 | 0.000 | 0.000 | 0.000 | 0.000 | 0.000 |
| 0.38 | 0.001 | 0.001 | 0.001 | 0.002 | 0.001 | 0.002 |
| 0.62 | 0.003 | 0.003 | 0.004 | 0.005 | 0.005 | 0.006 |
| 0.88 | 0.007 | 0.006 | 0.009 | 0.010 | 0.009 | 0.012 |
| 1.12 | 0.011 | 0.010 | 0.013 | 0.014 | 0.014 | 0.016 |
| 1.38 | 0.014 | 0.013 | 0.015 | 0.018 | 0.017 | 0.019 |
| 1.62 | 0.018 | 0.018 | 0.018 | 0.024 | 0.021 | 0.024 |
| 1.88 | 0.025 | 0.025 | 0.026 | 0.027 | 0.025 | 0.026 |
| 2.12 | 0.028 | 0.023 | 0.025 | 0.022 | 0.021 | 0.022 |
| 2.38 | 0.016 | 0.015 | 0.016 | 0.016 | 0.016 | 0.018 |
| 2.62 | 0.011 | 0.012 | 0.013 | 0.014 | 0.016 | 0.018 |
| 2.88 | 0.012 | 0.012 | 0.013 | 0.015 | 0.019 | 0.022 |
| 3.12 | 0.012 | 0.013 | 0.019 | 0.023 | 0.026 | 0.029 |
| 3.38 | 0.017 | 0.021 | 0.028 | 0.034 | 0.035 | 0.039 |
| 3.62 | 0.032 | 0.036 | 0.037 | 0.041 | 0.045 | 0.046 |
| 3.88 | 0.045 | 0.046 | 0.045 | 0.045 | 0.055 | 0.055 |
| 4.12 | 0.044 | 0.045 | 0.048 | 0.053 | 0.065 | 0.076 |
| 4.38 | 0.040 | 0.063 | 0.063 | 0.084 | 0.095 | 0.127 |
| 4.62 | 0.093 | 0.138 | 0.129 | 0.162 | 0.168 | 0.209 |
| 4.88 | 0.282 | 0.228 | 0.212 | 0.235 | 0.244 | 0.260 |
| 5.12 | 0.254 | 0.232 | 0.231 | 0.254 | 0.254 | 0.246 |
| 5.38 | 0.152 | 0.238 | 0.244 | 0.278 | 0.254 | 0.232 |
| 5.62 | 0.292 | 0.255 | 0.256 | 0.273 | 0.249 | 0.214 |
| 5.88 | 0.151 | 0.187 | 0.199 | 0.201 | 0.189 | 0.166 |
| 6.12 | 0.118 | 0.124 | 0.138 | 0.141 | 0.130 | 0.125 |
| 6.38 | 0.041 | 0.103 | 0.116 | 0.113 | 0.107 | 0.106 |
| 6.62 | 0.054 | 0.091 | 0.114 | 0.105 | 0.098 | 0.099 |
| 6.88 | 0.157 | 0.094 | 0.125 | 0.107 | 0.092 | 0.093 |
| 7.12 | 0.040 | 0.121 | 0.131 | 0.106 | 0.088 | 0.084 |
| 7.38 | 0.147 | 0.145 | 0.116 | 0.093 | 0.085 | 0.078 |
| 7.62 | 0.273 | 0.148 | 0.091 | 0.075 | 0.077 | 0.074 |
| 7.88 | 0.192 | 0.123 | 0.069 | 0.058 | 0.064 | 0.068 |
| 8.12 | 0.153 | 0.079 | 0.050 | 0.046 | 0.052 | 0.062 |
| 8.38 | 0.063 | 0.044 | 0.038 | 0.039 | 0.044 | 0.058 |
| 8.62 | 0.003 | 0.030 | 0.032 | 0.036 | 0.042 | 0.054 |
| 8.88 | 0.000 | 0.030 | 0.032 | 0.037 | 0.043 | 0.053 |
| 9.12 | 0.000 | 0.036 | 0.036 | 0.042 | 0.048 | 0.055 |
| 9.38 | 0.000 | 0.043 | 0.043 | 0.049 | 0.055 | 0.057 |
| 9.62 | 0.000 | 0.049 | 0.050 | 0.054 | 0.059 | 0.062 |
| 9.88 | 0.026 | 0.056 | 0.058 | 0.059 | 0.067 | 0.068 |
| 10.12 | 0.087 | 0.071 | 0.074 | 0.071 | 0.081 | 0.076 |
| 10.38 | 0.018 | 0.098 | 0.104 | 0.086 | 0.099 | 0.084 |
| 10.62 | 0.013 | 0.124 | 0.131 | 0.095 | 0.107 | 0.085 |
| 10.88 | 0.148 | 0.139 | 0.137 | 0.098 | 0.098 | 0.080 |
| 11.12 | 0.140 | 0.142 | 0.125 | 0.098 | 0.085 | 0.077 |
| 11.38 | 0.139 | 0.121 | 0.100 | 0.087 | 0.077 | 0.068 |
| 11.62 | 0.231 | 0.081 | 0.076 | 0.073 | 0.066 | 0.057 |
| 11.88 | 0.330 | 0.050 | 0.060 | 0.059 | 0.052 | 0.048 |
| 12.12 | 0.062 | 0.034 | 0.046 | 0.046 | 0.041 | 0.041 |
| 12.38 | 0.001 | 0.024 | 0.035 | 0.036 | 0.034 | 0.035 |
| 12.62 | 0.000 | 0.020 | 0.026 | 0.031 | 0.028 | 0.030 |
| 12.88 | 0.000 | 0.016 | 0.020 | 0.027 | 0.024 | 0.025 |
| 13.12 | 0.000 | 0.014 | 0.017 | 0.020 | 0.021 | 0.021 |
| 13.38 | 0.000 | 0.011 | 0.015 | 0.016 | 0.019 | 0.018 |
| 13.62 | 0.000 | 0.010 | 0.013 | 0.014 | 0.017 | 0.017 |

The spectrum of Mn in 1/THz, smoothed by a Gaussian of σ = 0.15 THz, up to 13.6 THz and without the empty rows:

| THz | Harmonic | 300 K | 425 K | 550 K | 650 K | 775 K |
| --- | --- | --- | --- | --- | --- | --- |
| 0.12 | 0.006 | 0.001 | 0.001 | 0.002 | 0.001 | 0.002 |
| 0.38 | 0.003 | 0.004 | 0.005 | 0.007 | 0.006 | 0.009 |
| 0.62 | 0.010 | 0.012 | 0.016 | 0.022 | 0.021 | 0.028 |
| 0.88 | 0.027 | 0.028 | 0.036 | 0.044 | 0.045 | 0.057 |
| 1.12 | 0.052 | 0.051 | 0.064 | 0.076 | 0.075 | 0.092 |
| 1.38 | 0.085 | 0.090 | 0.097 | 0.120 | 0.112 | 0.130 |
| 1.62 | 0.140 | 0.135 | 0.129 | 0.160 | 0.148 | 0.155 |
| 1.88 | 0.170 | 0.164 | 0.157 | 0.166 | 0.161 | 0.151 |
| 2.12 | 0.160 | 0.148 | 0.146 | 0.131 | 0.132 | 0.124 |
| 2.38 | 0.101 | 0.101 | 0.100 | 0.093 | 0.096 | 0.098 |
| 2.62 | 0.069 | 0.073 | 0.072 | 0.078 | 0.085 | 0.097 |
| 2.88 | 0.062 | 0.064 | 0.072 | 0.092 | 0.101 | 0.126 |
| 3.12 | 0.050 | 0.086 | 0.111 | 0.150 | 0.145 | 0.171 |
| 3.38 | 0.086 | 0.172 | 0.189 | 0.220 | 0.197 | 0.208 |
| 3.62 | 0.252 | 0.270 | 0.262 | 0.249 | 0.236 | 0.220 |
| 3.88 | 0.321 | 0.288 | 0.274 | 0.236 | 0.244 | 0.210 |
| 4.12 | 0.286 | 0.217 | 0.226 | 0.202 | 0.208 | 0.193 |
| 4.38 | 0.178 | 0.158 | 0.182 | 0.169 | 0.166 | 0.171 |
| 4.62 | 0.116 | 0.158 | 0.159 | 0.144 | 0.145 | 0.150 |
| 4.88 | 0.174 | 0.138 | 0.133 | 0.129 | 0.140 | 0.144 |
| 5.12 | 0.122 | 0.105 | 0.123 | 0.133 | 0.152 | 0.149 |
| 5.38 | 0.088 | 0.127 | 0.146 | 0.154 | 0.170 | 0.160 |
| 5.62 | 0.076 | 0.183 | 0.194 | 0.175 | 0.176 | 0.161 |
| 5.88 | 0.242 | 0.201 | 0.192 | 0.159 | 0.153 | 0.137 |
| 6.12 | 0.313 | 0.162 | 0.132 | 0.116 | 0.119 | 0.108 |
| 6.38 | 0.096 | 0.103 | 0.089 | 0.092 | 0.102 | 0.095 |
| 6.62 | 0.027 | 0.072 | 0.086 | 0.096 | 0.096 | 0.089 |
| 6.88 | 0.055 | 0.095 | 0.103 | 0.099 | 0.087 | 0.077 |
| 7.12 | 0.029 | 0.131 | 0.102 | 0.085 | 0.070 | 0.062 |
| 7.38 | 0.182 | 0.116 | 0.072 | 0.060 | 0.052 | 0.051 |
| 7.62 | 0.180 | 0.071 | 0.044 | 0.041 | 0.039 | 0.042 |
| 7.88 | 0.062 | 0.041 | 0.029 | 0.029 | 0.030 | 0.033 |
| 8.12 | 0.026 | 0.025 | 0.020 | 0.022 | 0.024 | 0.027 |
| 8.38 | 0.011 | 0.015 | 0.015 | 0.017 | 0.020 | 0.023 |
| 8.62 | 0.001 | 0.011 | 0.012 | 0.014 | 0.017 | 0.020 |
| 8.88 | 0.000 | 0.010 | 0.011 | 0.013 | 0.015 | 0.017 |
| 9.12 | 0.000 | 0.011 | 0.011 | 0.013 | 0.014 | 0.015 |
| 9.38 | 0.000 | 0.012 | 0.012 | 0.013 | 0.014 | 0.015 |
| 9.62 | 0.000 | 0.012 | 0.012 | 0.013 | 0.014 | 0.014 |
| 9.88 | 0.007 | 0.012 | 0.012 | 0.013 | 0.013 | 0.013 |
| 10.12 | 0.023 | 0.013 | 0.013 | 0.013 | 0.014 | 0.013 |
| 10.38 | 0.005 | 0.015 | 0.016 | 0.013 | 0.015 | 0.013 |
| 10.62 | 0.002 | 0.015 | 0.017 | 0.013 | 0.015 | 0.012 |
| 10.88 | 0.027 | 0.013 | 0.015 | 0.013 | 0.013 | 0.010 |
| 11.12 | 0.021 | 0.011 | 0.012 | 0.012 | 0.011 | 0.010 |
| 11.38 | 0.005 | 0.010 | 0.010 | 0.010 | 0.009 | 0.009 |
| 11.62 | 0.012 | 0.007 | 0.007 | 0.008 | 0.008 | 0.008 |
| 11.88 | 0.026 | 0.005 | 0.006 | 0.007 | 0.007 | 0.007 |
| 12.12 | 0.005 | 0.004 | 0.005 | 0.006 | 0.006 | 0.006 |
| 12.38 | 0.000 | 0.003 | 0.005 | 0.005 | 0.005 | 0.005 |
| 12.62 | 0.000 | 0.003 | 0.004 | 0.005 | 0.004 | 0.005 |
| 12.88 | 0.000 | 0.002 | 0.003 | 0.004 | 0.004 | 0.004 |
| 13.12 | 0.000 | 0.002 | 0.003 | 0.003 | 0.003 | 0.003 |
| 13.38 | 0.000 | 0.002 | 0.003 | 0.003 | 0.003 | 0.003 |
| 13.62 | 0.000 | 0.002 | 0.002 | 0.003 | 0.003 | 0.003 |

The spectrum of As in 1/THz, smoothed by a Gaussian of σ = 0.15 THz, up to 13.6 THz and without the empty rows:

| THz | Harmonic | 300 K | 425 K | 550 K | 650 K | 775 K |
| --- | --- | --- | --- | --- | --- | --- |
| 0.12 | 0.024 | 0.004 | 0.007 | 0.005 | 0.004 | 0.005 |
| 0.38 | 0.028 | 0.013 | 0.021 | 0.019 | 0.017 | 0.020 |
| 0.62 | 0.033 | 0.033 | 0.049 | 0.054 | 0.052 | 0.059 |
| 0.88 | 0.054 | 0.063 | 0.087 | 0.101 | 0.105 | 0.111 |
| 1.12 | 0.102 | 0.105 | 0.126 | 0.141 | 0.147 | 0.152 |
| 1.38 | 0.151 | 0.141 | 0.157 | 0.167 | 0.158 | 0.177 |
| 1.62 | 0.156 | 0.160 | 0.177 | 0.179 | 0.164 | 0.189 |
| 1.88 | 0.168 | 0.173 | 0.190 | 0.181 | 0.176 | 0.185 |
| 2.12 | 0.173 | 0.172 | 0.183 | 0.168 | 0.171 | 0.170 |
| 2.38 | 0.163 | 0.148 | 0.159 | 0.145 | 0.153 | 0.161 |
| 2.62 | 0.141 | 0.126 | 0.139 | 0.130 | 0.143 | 0.153 |
| 2.88 | 0.107 | 0.119 | 0.128 | 0.125 | 0.139 | 0.139 |
| 3.12 | 0.086 | 0.109 | 0.122 | 0.125 | 0.135 | 0.134 |
| 3.38 | 0.100 | 0.107 | 0.124 | 0.128 | 0.146 | 0.141 |
| 3.62 | 0.103 | 0.126 | 0.137 | 0.148 | 0.165 | 0.154 |
| 3.88 | 0.176 | 0.154 | 0.164 | 0.178 | 0.185 | 0.184 |
| 4.12 | 0.244 | 0.190 | 0.194 | 0.198 | 0.207 | 0.221 |
| 4.38 | 0.233 | 0.221 | 0.214 | 0.202 | 0.216 | 0.233 |
| 4.62 | 0.243 | 0.213 | 0.209 | 0.200 | 0.209 | 0.225 |
| 4.88 | 0.191 | 0.179 | 0.198 | 0.214 | 0.212 | 0.214 |
| 5.12 | 0.167 | 0.187 | 0.212 | 0.232 | 0.215 | 0.189 |
| 5.38 | 0.200 | 0.243 | 0.219 | 0.200 | 0.175 | 0.141 |
| 5.62 | 0.134 | 0.255 | 0.163 | 0.128 | 0.118 | 0.105 |
| 5.88 | 0.266 | 0.171 | 0.107 | 0.104 | 0.121 | 0.118 |
| 6.12 | 0.084 | 0.151 | 0.152 | 0.173 | 0.162 | 0.141 |
| 6.38 | 0.198 | 0.210 | 0.179 | 0.177 | 0.134 | 0.104 |
| 6.62 | 0.232 | 0.140 | 0.095 | 0.078 | 0.059 | 0.047 |
| 6.88 | 0.025 | 0.032 | 0.024 | 0.022 | 0.022 | 0.024 |
| 7.12 | 0.001 | 0.009 | 0.010 | 0.012 | 0.014 | 0.016 |
| 7.38 | 0.001 | 0.006 | 0.007 | 0.009 | 0.010 | 0.012 |
| 7.62 | 0.001 | 0.004 | 0.006 | 0.007 | 0.008 | 0.009 |
| 7.88 | 0.000 | 0.004 | 0.004 | 0.006 | 0.006 | 0.008 |
| 8.12 | 0.000 | 0.003 | 0.003 | 0.005 | 0.005 | 0.007 |
| 8.38 | 0.000 | 0.002 | 0.003 | 0.004 | 0.005 | 0.006 |
| 8.62 | 0.000 | 0.002 | 0.002 | 0.003 | 0.004 | 0.005 |
| 8.88 | 0.000 | 0.002 | 0.002 | 0.003 | 0.004 | 0.004 |
| 9.12 | 0.000 | 0.001 | 0.002 | 0.003 | 0.003 | 0.004 |
| 9.38 | 0.000 | 0.001 | 0.002 | 0.002 | 0.003 | 0.003 |
| 9.62 | 0.000 | 0.001 | 0.002 | 0.002 | 0.003 | 0.003 |
| 9.88 | 0.000 | 0.001 | 0.001 | 0.002 | 0.002 | 0.002 |
| 10.12 | 0.000 | 0.001 | 0.001 | 0.002 | 0.002 | 0.002 |
| 10.38 | 0.000 | 0.001 | 0.001 | 0.002 | 0.002 | 0.002 |
| 10.62 | 0.000 | 0.001 | 0.001 | 0.002 | 0.002 | 0.002 |
| 10.88 | 0.000 | 0.001 | 0.001 | 0.001 | 0.001 | 0.001 |
| 11.12 | 0.000 | 0.001 | 0.001 | 0.001 | 0.001 | 0.001 |
| 11.38 | 0.000 | 0.001 | 0.001 | 0.001 | 0.001 | 0.001 |
| 11.62 | 0.000 | 0.001 | 0.000 | 0.001 | 0.001 | 0.001 |
| 11.88 | 0.000 | 0.000 | 0.000 | 0.001 | 0.001 | 0.001 |
| 12.12 | 0.000 | 0.000 | 0.001 | 0.001 | 0.001 | 0.001 |
| 12.38 | 0.000 | 0.000 | 0.001 | 0.001 | 0.001 | 0.001 |
| 12.62 | 0.000 | 0.001 | 0.001 | 0.001 | 0.001 | 0.001 |
| 12.88 | 0.000 | 0.001 | 0.000 | 0.000 | 0.000 | 0.000 |

The spectrum of Te in 1/THz, smoothed by a Gaussian of σ = 0.15 THz, up to 13.6 THz and without the empty rows:

| THz | Harmonic | 300 K | 425 K | 550 K | 650 K | 775 K |
| --- | --- | --- | --- | --- | --- | --- |
| 0.12 | 0.032 | 0.004 | 0.008 | 0.007 | 0.006 | 0.008 |
| 0.38 | 0.038 | 0.019 | 0.029 | 0.029 | 0.025 | 0.032 |
| 0.62 | 0.055 | 0.055 | 0.076 | 0.085 | 0.077 | 0.098 |
| 0.88 | 0.106 | 0.113 | 0.141 | 0.157 | 0.158 | 0.189 |
| 1.12 | 0.170 | 0.186 | 0.214 | 0.227 | 0.237 | 0.265 |
| 1.38 | 0.241 | 0.252 | 0.276 | 0.290 | 0.288 | 0.310 |
| 1.62 | 0.272 | 0.287 | 0.306 | 0.323 | 0.313 | 0.326 |
| 1.88 | 0.278 | 0.301 | 0.314 | 0.326 | 0.330 | 0.329 |
| 2.12 | 0.270 | 0.313 | 0.312 | 0.323 | 0.333 | 0.332 |
| 2.38 | 0.281 | 0.328 | 0.315 | 0.328 | 0.327 | 0.336 |
| 2.62 | 0.308 | 0.355 | 0.327 | 0.321 | 0.319 | 0.317 |
| 2.88 | 0.347 | 0.344 | 0.314 | 0.284 | 0.290 | 0.266 |
| 3.12 | 0.345 | 0.269 | 0.261 | 0.235 | 0.245 | 0.214 |
| 3.38 | 0.271 | 0.195 | 0.206 | 0.195 | 0.202 | 0.179 |
| 3.62 | 0.168 | 0.168 | 0.178 | 0.166 | 0.164 | 0.148 |
| 3.88 | 0.152 | 0.161 | 0.153 | 0.140 | 0.133 | 0.122 |
| 4.12 | 0.163 | 0.139 | 0.117 | 0.110 | 0.109 | 0.104 |
| 4.38 | 0.131 | 0.107 | 0.090 | 0.086 | 0.087 | 0.085 |
| 4.62 | 0.086 | 0.084 | 0.073 | 0.069 | 0.069 | 0.068 |
| 4.88 | 0.064 | 0.060 | 0.056 | 0.058 | 0.055 | 0.056 |
| 5.12 | 0.042 | 0.045 | 0.047 | 0.050 | 0.047 | 0.044 |
| 5.38 | 0.038 | 0.045 | 0.042 | 0.040 | 0.037 | 0.033 |
| 5.62 | 0.022 | 0.044 | 0.031 | 0.027 | 0.026 | 0.024 |
| 5.88 | 0.038 | 0.030 | 0.021 | 0.021 | 0.023 | 0.022 |
| 6.12 | 0.013 | 0.023 | 0.022 | 0.025 | 0.025 | 0.022 |
| 6.38 | 0.021 | 0.027 | 0.023 | 0.024 | 0.020 | 0.017 |
| 6.62 | 0.024 | 0.018 | 0.013 | 0.012 | 0.011 | 0.010 |
| 6.88 | 0.003 | 0.006 | 0.006 | 0.006 | 0.006 | 0.007 |
| 7.12 | 0.000 | 0.003 | 0.004 | 0.004 | 0.005 | 0.005 |
| 7.38 | 0.000 | 0.002 | 0.003 | 0.003 | 0.004 | 0.004 |
| 7.62 | 0.001 | 0.002 | 0.002 | 0.003 | 0.003 | 0.003 |
| 7.88 | 0.001 | 0.002 | 0.002 | 0.002 | 0.003 | 0.003 |
| 8.12 | 0.000 | 0.001 | 0.001 | 0.002 | 0.002 | 0.002 |
| 8.38 | 0.000 | 0.001 | 0.001 | 0.001 | 0.002 | 0.002 |
| 8.62 | 0.000 | 0.001 | 0.001 | 0.001 | 0.001 | 0.002 |
| 8.88 | 0.000 | 0.001 | 0.001 | 0.001 | 0.001 | 0.001 |
| 9.12 | 0.000 | 0.000 | 0.001 | 0.001 | 0.001 | 0.001 |
| 9.38 | 0.000 | 0.000 | 0.001 | 0.001 | 0.001 | 0.001 |
| 9.62 | 0.000 | 0.000 | 0.000 | 0.001 | 0.001 | 0.001 |
| 9.88 | 0.000 | 0.000 | 0.000 | 0.001 | 0.001 | 0.001 |
| 10.12 | 0.000 | 0.000 | 0.000 | 0.001 | 0.001 | 0.001 |
| 10.38 | 0.000 | 0.000 | 0.000 | 0.000 | 0.001 | 0.001 |

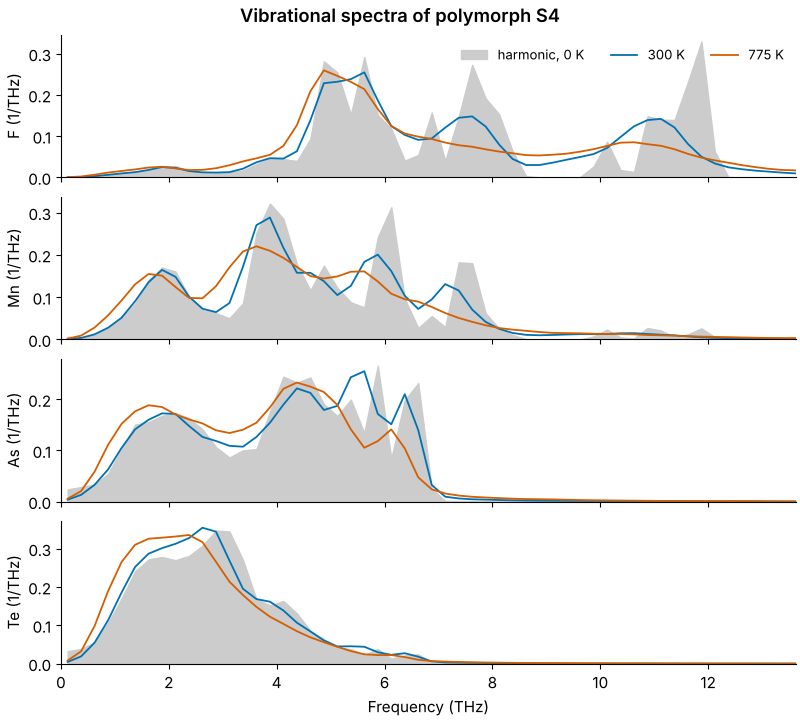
Each element's vibrational spectrum in polymorph S4, from its velocities at 300 and 775 K, over the harmonic spectrum of the same box at 0 K (grey). Each curve has an area of 1.

Each element's mean frequency is the first moment of its spectrum before smoothing, from 0.2 THz to a quarter above the highest harmonic mode. Broad tails count in it, so it can rise while the peaks fall. The table has it in THz, with the error from the scatter between parts of the run, and its change from the harmonic one.

| Element | Harmonic | 300 K | 425 K | 550 K | 650 K | 775 K |
| --- | --- | --- | --- | --- | --- | --- |
| F | 7.56 | 7.36 ± 0.06 (−2.6%) | 7.36 ± 0.06 (−2.6%) | 7.15 ± 0.05 (−5.4%) | 7.16 ± 0.07 (−5.3%) | 7.03 ± 0.06 (−7.0%) |
| Mn | 4.72 | 4.69 ± 0.02 (−0.7%) | 4.61 ± 0.03 (−2.5%) | 4.50 ± 0.07 (−4.6%) | 4.53 ± 0.03 (−4.2%) | 4.44 ± 0.03 (−6.0%) |
| As | 3.98 | 4.07 ± 0.05 (+2.3%) | 3.85 ± 0.02 (−3.2%) | 3.84 ± 0.04 (−3.5%) | 3.80 ± 0.03 (−4.6%) | 3.70 ± 0.02 (−7.1%) |
| Te | 2.75 | 2.77 ± 0.03 (+0.6%) | 2.67 ± 0.02 (−3.2%) | 2.62 ± 0.02 (−4.6%) | 2.63 ± 0.02 (−4.6%) | 2.55 ± 0.03 (−7.5%) |

In the heating the potential warned, for 29% of the configurations, that its answers are less reliable.

In the runs at fixed temperatures the potential warned, for 29% of the configurations, that its answers are less reliable.

## Ion migration in MnAsTe4F, polymorph S4

Barriers to a vacancy's hops by the climbing-image nudged elastic band, and its diffusion by molecular dynamics, in a learned interatomic potential that is given the cell's charge. It asks whether any ion moves easily enough to conduct. Only single vacancies are followed. Interstitials, the cost of making a vacancy, its trapping by dopants, grain boundaries and electronic conduction are left out, and the nuclei are classical. Runs with vacancies were made only for F, which needn't be the most mobile ion. No barrier was checked in DFT.

### The cell

The hops below are between the numbered atoms of the cell as the potential relaxed it.

Relaxed again in the learned potential, the cell has 14 atoms, with a = 4.128, b = 9.166 and c = 9.624 Å, α = 88.0°, β = 89.3° and γ = 89.4°. Its volume is 25.994 Å³ per atom, 2.0% less than in r²SCAN+rVV10. This is the smallest cell with its shortest edges, and all directions below refer to it.

(This table is printed above, under “Molecular dynamics of MnAsTe4F, polymorph S4”.)

### Hops of an F vacancy

Taking out one F ion leaves a cell of charge +1, by the nominal charges, and that was given to the potential. The box was 3×2×2 cells, with 168 sites and a width of 12.4 Å. All energies are differences at one charge. In P1 the cell's 2 F sites are of 2 kinds, with 6 distinct hops of up to 6.5 Å. All were calculated. A longer hop, or a way through another element's sites, can be easier, so the barriers below are upper bounds in that respect.

For each hop both ends were relaxed, and a band of seven images between them was relaxed with its highest image climbing to the saddle, until no nudged force was over 0.03 eV/Å. Each band follows, with the moving ion's fractional coordinates. Energies are measured from the lowest point of all the bands, which is the vacancy's lowest form and can lie between two sites. A band can settle on a ridge or fail to converge, so those that failed, and those within 0.25 eV of the highest crossing, were tried twice more from other starts. The lowest is kept.

Hop 1 takes the ion from the site of atom 2 in cell [−1 0 0] to that of atom 1. At the highest image its neighbours are Mn at 1.99, Mn at 2.00, F at 3.14, F at 3.23, Te at 3.25, Te at 3.34 Å. The tries that converged had saddles at 0.389, 0.390 and 0.390 eV.

| Path (Å) | x | y | z | Energy (eV) |
| --- | --- | --- | --- | --- |
| 0.00 | -0.470 | 0.885 | 0.641 | 0.127 |
| 0.43 | -0.431 | 0.869 | 0.638 | 0.161 |
| 0.85 | -0.361 | 0.845 | 0.632 | 0.282 |
| 1.26 | -0.289 | 0.820 | 0.626 | 0.365 |
| 1.66 | -0.216 | 0.793 | 0.621 | 0.389 |
| 2.00 | -0.154 | 0.771 | 0.618 | 0.362 |
| 2.34 | -0.094 | 0.750 | 0.617 | 0.308 |
| 2.69 | -0.037 | 0.731 | 0.617 | 0.250 |
| 3.04 | -0.021 | 0.728 | 0.614 | 0.243 |

Hop 2 takes the ion from the site of atom 2 in cell [0 0 0] to that of atom 1. At the highest image its neighbours are Mn at 2.12, Mn at 2.14, Mn at 2.24, F at 2.71, As at 3.29, Te at 3.36 Å. The tries that converged had saddles at 0.328, 0.239 and 0.244 eV.

| Path (Å) | x | y | z | Energy (eV) |
| --- | --- | --- | --- | --- |
| 0.00 | 0.491 | 0.887 | 0.645 | 0.128 |
| 0.93 | 0.484 | 0.885 | 0.644 | 0.121 |
| 1.87 | 0.475 | 0.882 | 0.642 | 0.053 |
| 2.80 | 0.469 | 0.876 | 0.644 | 0.000 |
| 3.75 | 0.310 | 0.820 | 0.629 | 0.184 |
| 4.69 | 0.141 | 0.758 | 0.618 | 0.154 |
| 5.62 | 0.044 | 0.727 | 0.614 | 0.124 |
| 6.54 | 0.038 | 0.724 | 0.616 | 0.199 |
| 7.45 | 0.034 | 0.721 | 0.618 | 0.239 |

Hop 3 takes the ion from the site of atom 2 in cell [−1 0 0] to that of atom 2. At the highest image its neighbours are Mn at 1.84, Te at 2.96, Te at 3.19, F at 3.24, Te at 3.33, Te at 3.36 Å.

| Path (Å) | x | y | z | Energy (eV) |
| --- | --- | --- | --- | --- |
| 0.00 | -0.504 | 0.890 | 0.646 | 0.246 |
| 0.85 | -0.496 | 0.896 | 0.648 | 0.270 |
| 1.72 | -0.469 | 0.950 | 0.666 | 0.817 |
| 2.60 | -0.372 | 0.988 | 0.679 | 1.879 |
| 3.48 | -0.199 | 1.017 | 0.693 | 2.686 |
| 4.35 | 0.005 | 1.029 | 0.695 | 2.914 |
| 5.61 | 0.279 | 0.996 | 0.682 | 2.359 |
| 6.87 | 0.458 | 0.939 | 0.662 | 0.713 |
| 8.13 | 0.520 | 0.891 | 0.646 | 0.239 |

Hop 4 takes the ion from the site of atom 1 in cell [−1 0 0] to that of atom 1. At the highest image its neighbours are Mn at 1.94, Mn at 2.33, F at 2.36, Mn at 2.38, Te at 3.19, Te at 3.31 Å.

| Path (Å) | x | y | z | Energy (eV) |
| --- | --- | --- | --- | --- |
| 0.00 | -1.003 | 0.717 | 0.609 | 0.126 |
| 0.90 | -0.969 | 0.727 | 0.612 | 0.352 |
| 1.80 | -0.849 | 0.752 | 0.618 | 1.039 |
| 2.69 | -0.674 | 0.782 | 0.625 | 1.781 |
| 3.57 | -0.487 | 0.799 | 0.629 | 2.126 |
| 4.48 | -0.296 | 0.776 | 0.620 | 1.707 |
| 5.39 | -0.122 | 0.743 | 0.615 | 0.915 |
| 6.29 | -0.016 | 0.721 | 0.614 | 0.316 |
| 7.18 | 0.020 | 0.717 | 0.611 | 0.128 |

Hop 5 takes the ion from the site of atom 2 in cell [−2 0 0] to that of atom 1. At the highest image its neighbours are Mn at 1.94, Mn at 1.97, F at 2.52, F at 2.59, Te at 3.17, Te at 3.36 Å.

| Path (Å) | x | y | z | Energy (eV) |
| --- | --- | --- | --- | --- |
| 0.00 | -1.490 | 0.899 | 0.647 | 0.127 |
| 1.69 | -1.305 | 0.862 | 0.636 | 0.992 |
| 3.38 | -1.000 | 0.806 | 0.631 | 1.785 |
| 5.05 | -0.723 | 0.813 | 0.653 | 2.332 |
| 6.12 | -0.540 | 0.815 | 0.655 | 2.124 |
| 7.19 | -0.411 | 0.804 | 0.644 | 1.707 |
| 8.26 | -0.226 | 0.762 | 0.624 | 1.339 |
| 9.34 | -0.067 | 0.726 | 0.616 | 0.649 |
| 10.41 | 0.010 | 0.707 | 0.613 | 0.241 |

Hop 6 takes the ion from the site of atom 2 in cell [1 0 0] to that of atom 1. At the highest image its neighbours are Mn at 1.95, Mn at 1.96, F at 2.53, F at 2.60, Te at 3.24, Te at 3.36 Å.

| Path (Å) | x | y | z | Energy (eV) |
| --- | --- | --- | --- | --- |
| 0.00 | 1.510 | 0.899 | 0.647 | 0.127 |
| 2.29 | 1.447 | 0.885 | 0.643 | 0.178 |
| 4.57 | 1.100 | 0.818 | 0.628 | 1.272 |
| 6.86 | 0.735 | 0.811 | 0.642 | 2.082 |
| 8.23 | 0.508 | 0.812 | 0.649 | 1.782 |
| 9.60 | 0.274 | 0.767 | 0.633 | 1.309 |
| 10.98 | 0.080 | 0.723 | 0.621 | 0.426 |
| 12.35 | 0.016 | 0.706 | 0.614 | 0.173 |
| 13.71 | 0.010 | 0.706 | 0.613 | 0.240 |

A hop's forward barrier is its saddle less its start, and its backward one the saddle less its end. The last column is the furthest that any other atom ends from where it began, which is large when the hop rearranges its surroundings.

| Hop | Length (Å) | Start (eV) | Saddle (eV) | End (eV) | Forward (eV) | Back (eV) | Steps | Others move (Å) |
| --- | --- | --- | --- | --- | --- | --- | --- | --- |
| 1 | 2.67 | 0.127 | 0.389 | 0.243 | 0.263 | 0.147 | 59 | 0.26 |
| 2 | 2.71 | 0.128 | 0.239 | 0.239 | 0.111 | 0.000 | 159 | 0.26 |
| 3 | 4.13 | 0.246 | 2.914 | 0.239 | 2.668 | 2.675 | 99 | 0.34 |
| 4 | 4.13 | 0.126 | 2.126 | 0.128 | 2.001 | 1.998 | 118 | 0.34 |
| 5 | 6.40 | 0.127 | 2.332 | 0.241 | 2.206 | 2.091 | 110 | 0.29 |
| 6 | 6.45 | 0.127 | 2.082 | 0.240 | 1.955 | 1.842 | 190 | 0.29 |

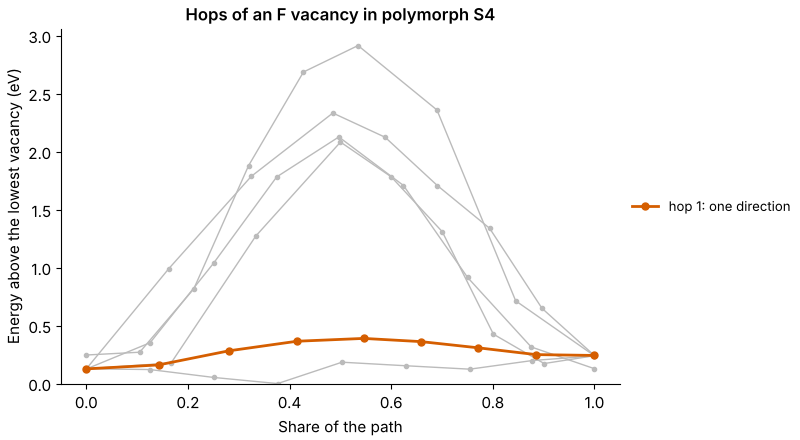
The energy along 6 hops of an F vacancy in polymorph S4, with a point for each image of the band. The coloured ones are those that first open a way across the crystal.

The ends also give a vacancy's energy on each kind of site. Where the lowest and highest differ, the vacancy can relax in more than one way.

| Atoms | Lowest end (eV) | Highest end (eV) |
| --- | --- | --- |
| 1 | 0.126 | 0.128 |
| 2 | 0.239 | 0.246 |

An easy hop may only rattle a vacancy between two sites. So the hops and their copies under the symmetry were added in order of their saddles, until they joined a site to its own image in another cell. That saddle, measured from the lowest vacancy, is the barrier to crossing the crystal.

| Crosses | Barrier (eV) | Set by hop |
| --- | --- | --- |
| along [1 0 0] | 0.389 | 1 |

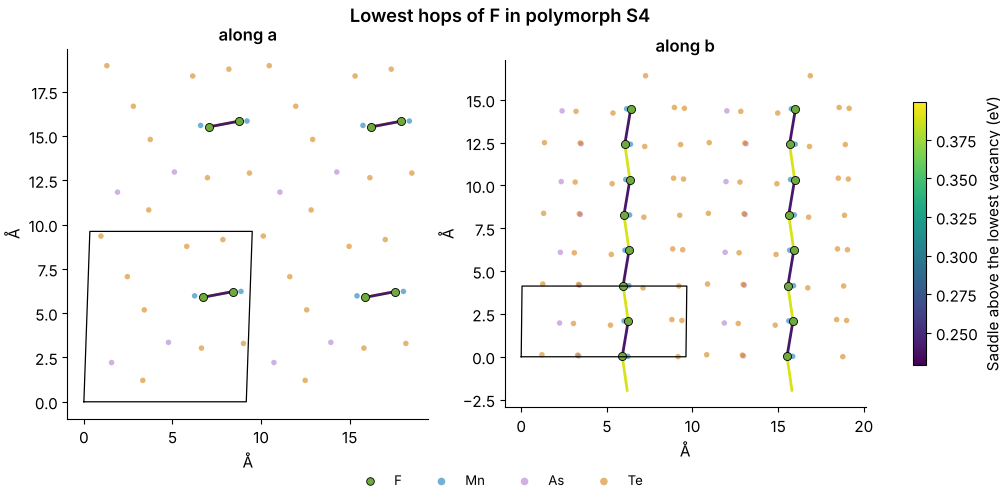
The F sites of polymorph S4 (outlined) and the hops between them whose saddles lie at most 0.39 eV above the lowest vacancy, drawn as straight lines and coloured by that height. They cross the crystal along [1 0 0]. The black outline is the smallest cell (a, b, c = 4.13, 9.17, 9.62 Å; α, β, γ = 88°, 89°, 89°), whose axes needn't be the conventional cell's. Hops that overlap in projection may lie at different depths.

A vacancy's strain and charge reach its images, so the limiting hop was found again in 5×3×2 cells (420 sites, 19.2 Å wide). The largest of the changes in a hop's forward barrier, its backward barrier and its saddle's height above the band's lowest point is taken as the error, or 0.01 eV if it's less.

| Hop | The band's energies in the larger box (eV) | Forward and back there (eV) | In the first box (eV) |
| --- | --- | --- | --- |
| 1 | 0.000, 0.024, 0.150, 0.242, 0.270, 0.232, 0.163, 0.100, 0.104 | 0.270, 0.166 | 0.263, 0.147 |

An F vacancy crosses the crystal along [1 0 0] over 0.39 ± 0.02 eV. The error is the change in the limiting hop's own barrier in a larger box,
  though a way in more directions may need an earlier row's hop too, and share its error. It leaves out any change in that hop's height above the lowest vacancy, and the potential's own error. No chain of the hops tried crosses it in another direction.

With no vacancies put in, no diffusion of F through the framework was resolved in 40 ps at up to 775 K.

### Diffusion of F with vacancies

A perfect crystal this small has no vacancies, so 1 of its 32 F ions was taken out, at random, and the cell was given a charge of +1. That stands for a doped sample whose dopants don't trap the vacancies. Each run had the lattice of the perfect crystal at its temperature, settled for 10 ps and was followed for 120 ps. D is a sixth of the slope of the mean squared displacement, between a tenth and four tenths of the run, with an error from resampling the ions. A hop is a move of over 1.8 Å in 2 ps. A run counts if under a tenth of the other atoms ended over 2 Å from where they began, and either D is over three times its error with ten ions beyond 2 Å, or over twice its error with five beyond 6 Å.

| Time (ps) | 530 K (Å²) | 590 K (Å²) | 650 K (Å²) | 710 K (Å²) | 780 K (Å²) |
| --- | --- | --- | --- | --- | --- |
| 0.1 | 0.176 | 0.194 | 0.215 | 0.236 | 0.272 |
| 0.2 | 0.135 | 0.152 | 0.167 | 0.189 | 0.220 |
| 0.3 | 0.208 | 0.237 | 0.261 | 0.294 | 0.340 |
| 0.6 | 0.175 | 0.204 | 0.228 | 0.266 | 0.316 |
| 1.1 | 0.171 | 0.208 | 0.226 | 0.268 | 0.307 |
| 2.0 | 0.183 | 0.235 | 0.252 | 0.316 | 0.348 |
| 3.6 | 0.193 | 0.262 | 0.266 | 0.362 | 0.363 |
| 6.6 | 0.222 | 0.311 | 0.304 | 0.473 | 0.406 |
| 12.0 | 0.261 | 0.403 | 0.363 | 0.641 | 0.486 |
| 18.0 | 0.281 | 0.499 | 0.416 | 0.767 | 0.550 |
| 24.0 | 0.298 | 0.590 | 0.491 | 0.815 | 0.598 |
| 30.0 | 0.296 | 0.646 | 0.509 | 0.933 | 0.675 |
| 36.0 | 0.298 | 0.656 | 0.535 | 1.050 | 0.744 |
| 42.0 | 0.317 | 0.700 | 0.521 | 1.107 | 0.770 |
| 48.0 | 0.350 | 0.777 | 0.591 | 1.085 | 0.886 |

| T (K) | Hops | Ions beyond 2 Å | Beyond 6 Å | Other atoms moved (%) | D (cm²/s) |
| --- | --- | --- | --- | --- | --- |
| 530 | 4 | 0 | 0 | 0 | not resolved |
| 590 | 10 | 1 | 0 | 1 | not resolved |
| 650 | 10 | 6 | 0 | 0 | not resolved |
| 710 | 15 | 2 | 0 | 0 | not resolved |
| 780 | 6 | 6 | 0 | 0 | not resolved |

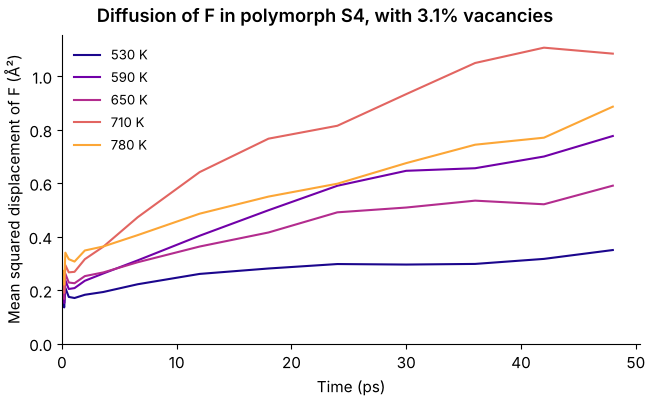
The mean squared displacement of F in polymorph S4 with 3.1% of its sites empty.

With 1 vacancy on 32 F sites (3.1%), no run gave a diffusion coefficient. At 530, 590, 650, 710 and 780 K too little motion was seen in 120 ps. The number of vacancies was chosen and not calculated, and an undoped crystal would usually have far fewer and conduct less.

In the bands of F the potential warned, for 91% of the configurations, that its answers are less reliable.

In the runs with vacancies the potential warned, for 13% of the configurations, that its answers are less reliable.

The bands of polymorph S4 start from the undistorted cell, and after molecular dynamics at 300 K the crystal relaxes to a form 1.7 meV per atom below its undistorted cell, in which the barriers may differ.
